# Simulated properties of AgB3PbF12, polymorph S26

The nominal charges in AgB3PbF12 are Ag +1, B +3, Pb +2 and F -1. A structure search gave the polymorphs and their orderings their names. “The learned potential” is the interatomic potential of that search. Our DFT code, like VASP, is a plane-wave DFT code. These logs supplement a report on the compound, whose other calculations supply the inputs that aren't derived here.

S26, an ordered state, as relaxed in r²SCAN+rVV10 with no U, in fractional coordinates:
P-1; a 6.801, b 7.340, c 9.407, α 67.1, β 80.6, γ 65.1
Ag 2i 0.748 0.470 0.566
B 2i 0.750 0.032 0.435
B 2i 0.750 0.641 0.217
B 2i 0.750 0.288 0.924
Pb 2i 0.750 0.839 0.824
F 2i 0.067 0.797 0.988
F 2i 0.086 0.916 0.657
F 2i 0.366 0.145 0.878
F 2i 0.569 0.284 0.013
F 2i 0.584 0.073 0.344
F 2i 0.834 0.812 0.534
F 2i 0.866 0.523 0.121
F 2i 0.715 0.503 0.824
F 2i 0.332 0.846 0.466
F 2i 0.109 0.363 0.688
F 2i 0.215 0.826 0.177
F 2i 0.609 0.550 0.311
Ag has 9 F at 2.48–2.96 Å (uncounted ones from 3.00); B has 4 F at 1.38–1.43 Å; Pb has 12 F at 2.57–2.82 Å.
By those neighbours, the Ag polyhedra share edges and faces with one another and form chains; no two B share an anion; the Pb polyhedra share edges with one another and form chains. All the bonds between cations and anions together form a three-dimensional network.

A calculation below may use another cell or other axes, or relax the structure again.

## Charges and bonding of AgB3PbF12 in polymorph S26

It is one ordered structure, in space group P-1.

Bader's analysis divides space at the surfaces across which the electron density has no gradient, so that each nucleus has a basin. The basins were found in the density of all electrons, rebuilt from the projector-augmented waves, with the weights of Yu and Trinkle in critic2. The smooth valence density was then added up in them, since a grid can't resolve the cusps at the nuclei.

The cell has 34 atoms, and these vectors in Å, which fix the axes x, y and z and all fractional coordinates: a₁ = (6.8012, 0.0652, 0.0038); a₂ = (3.0272, 6.6867, 0.0053); a₃ = (1.5244, 3.3400, 8.6670). The density is that of r²SCAN+rVV10 in VASP at 600 eV, on a 4×4×3 mesh of k-points, and is tabulated on a grid of 100×108×144 points.

```
       N       E                     dE             d eps       ncg     rms          rms(c)
DAV:   1    -0.356011250233E+03   -0.35601E+03   -0.66222E+00 11320   0.196E+01    0.179E+00
DAV:   2    -0.356003418681E+03    0.78316E-02   -0.52639E-01 13528   0.541E+00    0.105E+00
DAV:   3    -0.355999141521E+03    0.42772E-02   -0.12232E-01 13128   0.199E+00    0.453E-01
DAV:   4    -0.355997567638E+03    0.15739E-02   -0.91871E-03 13080   0.770E-01    0.271E-01
DAV:   5    -0.355997214474E+03    0.35316E-03   -0.54558E-03 12760   0.521E-01    0.605E-02
DAV:   6    -0.355997198679E+03    0.15796E-04   -0.35123E-04 13584   0.162E-01    0.333E-02
DAV:   7    -0.355997203939E+03   -0.52608E-05   -0.15313E-04 13544   0.828E-02    0.140E-02
DAV:   8    -0.355997206174E+03   -0.22342E-05   -0.10967E-05  5928   0.407E-02
   1 F= -.35599721E+03 E0= -.35599721E+03  d E =-.109995-126
```

This is critic2's table, with the atoms in order of atomic number. Volumes are in bohr³, each of 0.14818 Å³. The last column has the valence electrons in each basin, and the columns cp, ncp and mult, which label the sites, aren't used. Nor are Pop and Lap, the sums of the whole density and its Laplacian, which the cusps spoil.

```
* Integrated atomic properties
# Integrable properties 1 to 4
# Id   cp   ncp   Name  Z   mult     Volume            Pop             Lap          electrons
  1    1    1      B    5   --   6.99221257E+00  2.48646078E+00  1.21880797E-02  4.94843046E-01
  2    2    2      B    5   --   6.91585942E+00  2.48973644E+00 -1.93792116E-01  4.96958183E-01
  3    3    3      B    5   --   6.93435979E+00  2.50690204E+00 -9.51824313E-02  4.92954597E-01
  4    4    1      B    5   --   6.99221257E+00  2.48646078E+00  1.21880797E-02  4.94843046E-01
  5    5    2      B    5   --   6.91585942E+00  2.48973644E+00 -1.93792116E-01  4.96958183E-01
  6    6    3      B    5   --   6.93435979E+00  2.50690204E+00 -9.51824313E-02  4.92954597E-01
  7    7    4      F    9   --   9.04652998E+01  9.81552989E+00 -7.05981670E-03  7.84598345E+00
  8    8    5      F    9   --   9.35522382E+01  9.80762841E+00 -2.44193463E-01  7.85009760E+00
  9    9    6      F    9   --   8.70835591E+01  9.79404670E+00  6.37236200E-01  7.84396124E+00
  10   10   7      F    9   --   9.10280290E+01  1.00385392E+01 -1.84799832E-01  7.84665537E+00
  11   11   8      F    9   --   9.28900104E+01  9.80226747E+00 -5.31471905E-01  7.84884642E+00
  12   12   6      F    9   --   8.70835591E+01  9.79404670E+00  6.37236200E-01  7.84396124E+00
  13   13   9      F    9   --   8.57123015E+01  9.81830611E+00  5.03514983E+00  7.84604766E+00
  14   14   10     F    9   --   8.67527270E+01  9.78757948E+00  2.29130119E+00  7.84185968E+00
  15   15   11     F    9   --   8.23291509E+01  9.78597557E+00 -1.12502197E+01  7.83725577E+00
  16   16   9      F    9   --   8.57123015E+01  9.81830611E+00  5.03514983E+00  7.84604766E+00
  17   17   10     F    9   --   8.67527270E+01  9.78757948E+00  2.29130119E+00  7.84185968E+00
  18   18   11     F    9   --   8.23291509E+01  9.78597557E+00 -1.12502197E+01  7.83725577E+00
  19   19   12     F    9   --   8.55205174E+01  9.86015593E+00  1.43804256E+00  7.84391529E+00
  20   20   13     F    9   --   8.54984245E+01  9.82691231E+00  5.18376175E-01  7.83800551E+00
  21   21   14     F    9   --   8.24060675E+01  9.78128072E+00  8.91421398E+00  7.83511080E+00
  22   22   12     F    9   --   8.55205174E+01  9.86015593E+00  1.43804256E+00  7.84391529E+00
  23   23   15     F    9   --   8.56658703E+01  9.94735649E+00  9.70221402E-01  7.83998895E+00
  24   24   14     F    9   --   8.24060675E+01  9.78128072E+00  8.91421398E+00  7.83511080E+00
  25   25   7      F    9   --   9.10280290E+01  1.00385392E+01 -1.84799832E-01  7.84665537E+00
  26   26   8      F    9   --   9.28900104E+01  9.80226747E+00 -5.31471904E-01  7.84884642E+00
  27   27   15     F    9   --   8.56658703E+01  9.94735649E+00  9.70221401E-01  7.83998895E+00
  28   28   4      F    9   --   9.04652998E+01  9.81552989E+00 -7.05981656E-03  7.84598345E+00
  29   29   5      F    9   --   9.35522382E+01  9.80762841E+00 -2.44193463E-01  7.85009760E+00
  30   30   13     F    9   --   8.54984245E+01  9.82691231E+00  5.18376175E-01  7.83800551E+00
  31   31   16     Ag   47  --   1.22584174E+02  4.45743840E+01 -1.10818937E+01  1.81430724E+01
  32   32   16     Ag   47  --   1.22584174E+02  4.45743840E+01 -1.10818937E+01  1.81430724E+01
  33   33   17     Pb   82  --   1.31411079E+02  7.74269352E+01  3.77188358E+00  1.42544441E+01
  34   34   17     Pb   82  --   1.31411079E+02  7.74269352E+01  3.77188358E+00  1.42544441E+01
------------------------------------------------------------------------------------------------
  Sum                            2.64748376E+03  4.95099993E+02  3.47899487E-12  2.56000000E+02
```

critic2 took 4.6 s, reading the grids included, with 16 threads (AMD EPYC).

The basins hold 256.000 of the cell's 256 valence electrons, and fill 392.32 of its 392.32 Å³. An atom's charge is the valence count that the calculation gives it, less the electrons N in its basin. Its radius is that of a sphere of the basin's volume.

| Site | Atoms | Fractional position | Valence | N | Charge (e) | Volume (Å³) | Radius (Å) |
| --- | --- | --- | --- | --- | --- | --- | --- |
| Ag | 2 | 0.252 0.964 0.566 | 19 | 18.143 | +0.857 | 18.17 | 1.63 |
| B1 | 2 | 0.250 0.532 0.435 | 3 | 0.495 | +2.505 | 1.04 | 0.63 |
| B2 | 2 | 0.250 0.142 0.217 | 3 | 0.497 | +2.503 | 1.02 | 0.63 |
| B3 | 2 | 0.250 0.788 0.924 | 3 | 0.493 | +2.507 | 1.03 | 0.63 |
| Pb | 2 | 0.250 0.337 0.824 | 16 | 14.254 | +1.746 | 19.47 | 1.67 |
| F1 | 2 | 0.933 0.216 0.988 | 7 | 7.846 | -0.846 | 13.41 | 1.47 |
| F2 | 2 | 0.914 0.427 0.657 | 7 | 7.850 | -0.850 | 13.86 | 1.49 |
| F3 | 2 | 0.634 0.977 0.878 | 7 | 7.844 | -0.844 | 12.90 | 1.46 |
| F4 | 2 | 0.431 0.704 0.013 | 7 | 7.847 | -0.847 | 13.49 | 1.48 |
| F5 | 2 | 0.416 0.583 0.344 | 7 | 7.849 | -0.849 | 13.76 | 1.49 |
| F6 | 2 | 0.166 0.654 0.534 | 7 | 7.846 | -0.846 | 12.70 | 1.45 |
| F7 | 2 | 0.134 0.355 0.121 | 7 | 7.842 | -0.842 | 12.86 | 1.45 |
| F8 | 2 | 0.285 0.673 0.824 | 7 | 7.837 | -0.837 | 12.20 | 1.43 |
| F9 | 2 | 0.668 0.688 0.466 | 7 | 7.844 | -0.844 | 12.67 | 1.45 |
| F10 | 2 | 0.891 0.949 0.688 | 7 | 7.838 | -0.838 | 12.67 | 1.45 |
| F11 | 2 | 0.785 0.997 0.177 | 7 | 7.835 | -0.835 | 12.21 | 1.43 |
| F12 | 2 | 0.391 0.139 0.311 | 7 | 7.840 | -0.840 | 12.69 | 1.45 |

For an error bar the charges were found again in r²SCAN with lighter settings: 500 eV, a 2×2×1 mesh, a grid of 90×90×120 points and no rVV10.

```
* Integrated atomic properties
# Integrable properties 1 to 4
# Id   cp   ncp   Name  Z   mult     Volume            Pop             Lap          electrons
  1    1    1      B    5   --   7.08718047E+00  2.49250925E+00  4.22770890E-01  5.02248716E-01
  2    2    2      B    5   --   6.99480332E+00  2.49815412E+00 -1.60337045E-01  5.04393536E-01
  3    3    3      B    5   --   7.04234272E+00  2.49517918E+00 -2.20412710E-02  5.01220665E-01
  4    4    1      B    5   --   7.08718047E+00  2.49250925E+00  4.22770890E-01  5.02248716E-01
  5    5    2      B    5   --   6.99480332E+00  2.49815412E+00 -1.60337045E-01  5.04393536E-01
  6    6    3      B    5   --   7.04234272E+00  2.49517918E+00 -2.20412710E-02  5.01220665E-01
  7    7    4      F    9   --   9.05663589E+01  9.79143681E+00  2.03878816E-01  7.84482904E+00
  8    8    5      F    9   --   9.35038128E+01  9.79610758E+00  2.13963271E-01  7.84850333E+00
  9    9    6      F    9   --   8.70121119E+01  9.87586751E+00  3.44830963E-01  7.84134802E+00
  10   10   7      F    9   --   9.11709214E+01  9.79843226E+00  2.01093727E-02  7.84525675E+00
  11   11   8      F    9   --   9.29689180E+01  9.77168710E+00  4.87971102E-02  7.84767328E+00
  12   12   6      F    9   --   8.70121119E+01  9.87586751E+00  3.44830963E-01  7.84134802E+00
  13   13   9      F    9   --   8.56004251E+01  1.00817345E+01  2.03916752E+00  7.84293983E+00
  14   14   10     F    9   --   8.66317417E+01  9.83498010E+00  2.66571089E+00  7.83887046E+00
  15   15   11     F    9   --   8.21109278E+01  9.78850461E+00 -1.82993820E+01  7.83564595E+00
  16   16   9      F    9   --   8.56004251E+01  1.00817345E+01  2.03916752E+00  7.84293983E+00
  17   17   10     F    9   --   8.66317417E+01  9.83498010E+00  2.66571089E+00  7.83887046E+00
  18   18   11     F    9   --   8.21109278E+01  9.78850461E+00 -1.82993820E+01  7.83564595E+00
  19   19   12     F    9   --   8.53806912E+01  1.01984387E+01 -1.42422550E+00  7.83984783E+00
  20   20   13     F    9   --   8.53977544E+01  9.77069950E+00  8.67461909E-01  7.83619032E+00
  21   21   14     F    9   --   8.21319124E+01  9.79095811E+00 -2.23240658E+01  7.83306157E+00
  22   22   12     F    9   --   8.53806912E+01  1.01984387E+01 -1.42422550E+00  7.83984783E+00
  23   23   15     F    9   --   8.55885151E+01  9.79399501E+00 -6.63450481E-02  7.83843304E+00
  24   24   14     F    9   --   8.21319124E+01  9.79095811E+00 -2.23240658E+01  7.83306157E+00
  25   25   7      F    9   --   9.11709214E+01  9.79843226E+00  2.01093726E-02  7.84525675E+00
  26   26   8      F    9   --   9.29689180E+01  9.77168710E+00  4.87971102E-02  7.84767328E+00
  27   27   15     F    9   --   8.55885151E+01  9.79399501E+00 -6.63450482E-02  7.83843304E+00
  28   28   4      F    9   --   9.05663589E+01  9.79143681E+00  2.03878816E-01  7.84482904E+00
  29   29   5      F    9   --   9.35038128E+01  9.79610758E+00  2.13963271E-01  7.84850333E+00
  30   30   13     F    9   --   8.53977544E+01  9.77069950E+00  8.67461909E-01  7.83619032E+00
  31   31   16     Ag   47  --   1.22840422E+02  4.45812198E+01 -1.74623215E+00  1.81451990E+01
  32   32   16     Ag   47  --   1.22840422E+02  4.45812198E+01 -1.74623215E+00  1.81451990E+01
  33   33   17     Pb   82  --   1.31713041E+02  7.58692042E+01  3.72159381E+01  1.42543336E+01
  34   34   17     Pb   82  --   1.31713041E+02  7.58692042E+01  3.72159381E+01  1.42543336E+01
------------------------------------------------------------------------------------------------
  Sum                            2.64748376E+03  4.92458217E+02 -1.45661261E-12  2.55999990E+02
```

critic2 took 2.4 s, reading the grids included, with 16 threads (AMD EPYC).

Then they were found with those settings in the hybrid HSE06.

```
       N       E                     dE             d eps       ncg     rms          rms(c)
DAV:   1    -0.222694350625E+03   -0.22269E+03   -0.65736E+00  1650   0.177E+01    0.219E+00
DAV:   2    -0.222657838179E+03    0.36512E-01   -0.24046E-01  1935   0.298E+00    0.163E+00
DAV:   3    -0.222608215811E+03    0.49622E-01   -0.59822E-02  1785   0.183E+00    0.106E+00
DAV:   4    -0.222589813939E+03    0.18402E-01   -0.25744E-02  1620   0.112E+00    0.673E-01
DAV:   5    -0.222583186776E+03    0.66272E-02   -0.95874E-03  1620   0.642E-01    0.437E-01
DAV:   6    -0.222580634211E+03    0.25526E-02   -0.28389E-03  1005   0.371E-01    0.293E-01
DAV:   7    -0.222579615022E+03    0.10192E-02   -0.16004E-03   975   0.251E-01    0.200E-01
DAV:   8    -0.222579214168E+03    0.40085E-03   -0.75400E-04   870   0.194E-01    0.139E-01
DAV:   9    -0.222579046536E+03    0.16763E-03   -0.40556E-04   780   0.157E-01    0.991E-02
DAV:  10    -0.222578979990E+03    0.66546E-04   -0.30422E-04   780   0.130E-01    0.708E-02
DAV:  11    -0.222578957129E+03    0.22862E-04   -0.21989E-04   780   0.108E-01    0.501E-02
DAV:  12    -0.222578953280E+03    0.38486E-05   -0.16262E-04   780   0.930E-02    0.385E-02
DAV:  13    -0.222578953264E+03    0.16372E-07   -0.10778E-04   780   0.846E-02    0.274E-02
DAV:  14    -0.222578955088E+03   -0.18244E-05   -0.69874E-05   735   0.628E-02
   1 F= -.22257896E+03 E0= -.22257896E+03  d E =-.187603E-17
```

```
* Integrated atomic properties
# Integrable properties 1 to 4
# Id   cp   ncp   Name  Z   mult     Volume            Pop             Lap          electrons
  1    1    1      B    5   --   7.28458627E+00  2.51016718E+00  4.48230689E-01  5.19780579E-01
  2    2    2      B    5   --   7.19092168E+00  2.51591746E+00 -1.41536414E-01  5.22028286E-01
  3    3    3      B    5   --   7.24071717E+00  2.51280030E+00 -4.78168978E-04  5.18688135E-01
  4    4    1      B    5   --   7.28458582E+00  2.51016708E+00  4.48231499E-01  5.19780509E-01
  5    5    2      B    5   --   7.19092276E+00  2.51591755E+00 -1.41535821E-01  5.22028368E-01
  6    6    3      B    5   --   7.24071700E+00  2.51280036E+00 -4.78281960E-04  5.18688188E-01
  7    7    4      F    9   --   9.06225511E+01  9.78993297E+00  2.43656074E-01  7.84297414E+00
  8    8    5      F    9   --   9.36615366E+01  9.79500535E+00  2.80498137E-01  7.84742152E+00
  9    9    6      F    9   --   8.72697705E+01  9.87691150E+00  2.93675750E-01  7.84220751E+00
  10   10   7      F    9   --   9.12273284E+01  9.79687651E+00 -4.94867071E-02  7.84335536E+00
  11   11   8      F    9   --   9.31320737E+01  9.77064843E+00  9.60673166E-02  7.84665002E+00
  12   12   6      F    9   --   8.72697750E+01  9.87691140E+00  2.93672319E-01  7.84220753E+00
  13   13   9      F    9   --   8.58891725E+01  1.00826759E+01  1.99373589E+00  7.84418254E+00
  14   14   10     F    9   --   8.68828588E+01  9.83593829E+00  2.92501042E+00  7.83963190E+00
  15   15   11     F    9   --   8.22668430E+01  9.78972534E+00 -1.88417449E+01  7.83665812E+00
  16   16   9      F    9   --   8.58891791E+01  1.00826760E+01  1.99373106E+00  7.84418256E+00
  17   17   10     F    9   --   8.68828605E+01  9.83593838E+00  2.92500469E+00  7.83963185E+00
  18   18   11     F    9   --   8.22668447E+01  9.78972526E+00 -1.88417434E+01  7.83665807E+00
  19   19   12     F    9   --   8.56592822E+01  1.01992756E+01 -1.81553442E+00  7.84102813E+00
  20   20   13     F    9   --   8.55166249E+01  9.76998506E+00  8.85376940E-01  7.83562659E+00
  21   21   14     F    9   --   8.22902663E+01  9.79213066E+00 -2.16856829E+01  7.83402513E+00
  22   22   12     F    9   --   8.56592806E+01  1.01992757E+01 -1.81554368E+00  7.84102815E+00
  23   23   15     F    9   --   8.57038395E+01  9.79325667E+00 -5.94772305E-02  7.83785455E+00
  24   24   14     F    9   --   8.22902685E+01  9.79213083E+00 -2.16856944E+01  7.83402518E+00
  25   25   7      F    9   --   9.12273140E+01  9.79687632E+00 -4.94868223E-02  7.84335528E+00
  26   26   8      F    9   --   9.31320708E+01  9.77064831E+00  9.60670753E-02  7.84664997E+00
  27   27   15     F    9   --   8.57038376E+01  9.79325672E+00 -5.94771959E-02  7.83785456E+00
  28   28   4      F    9   --   9.06225802E+01  9.78993317E+00  2.43662201E-01  7.84297423E+00
  29   29   5      F    9   --   9.36615433E+01  9.79500532E+00  2.80494270E-01  7.84742147E+00
  30   30   13     F    9   --   8.55166222E+01  9.76998520E+00  8.85376590E-01  7.83562658E+00
  31   31   16     Ag   47  --   1.21986184E+02  4.45641114E+01 -1.90218725E+00  1.81289925E+01
  32   32   16     Ag   47  --   1.21986194E+02  4.45641099E+01 -1.90221036E+00  1.81289924E+01
  33   33   17     Pb   82  --   1.29917321E+02  7.58338433E+01  3.73299082E+01  1.42188900E+01
  34   34   17     Pb   82  --   1.29917287E+02  7.58338433E+01  3.73298989E+01  1.42188899E+01
------------------------------------------------------------------------------------------------
  Sum                            2.64748376E+03  4.92458403E+02 -7.14095449E-12  2.55999990E+02
```

The error bar is the root of the sum of the squares of the two changes in each element's mean. It covers the settings and the choice between these two functionals, and not the choice of how to divide space.

| Element | First run (e) | Lighter settings (e) | HSE06 (e) | ± |
| --- | --- | --- | --- | --- |
| Ag | +0.857 | +0.855 | +0.871 | 0.016 |
| B | +2.505 | +2.497 | +2.480 | 0.019 |
| Pb | +1.746 | +1.746 | +1.781 | 0.035 |
| F | -0.843 | -0.841 | -0.841 | 0.002 |

Hirshfeld's rule divides space otherwise. It shares the density at each point among the atoms in proportion to their free, neutral densities, and usually gives smaller charges. Here it was applied to the smooth valence density of the first run.

```
* Integrated atomic properties
# Integrable properties 1 to 4
# Id   cp   ncp   Name  Z   mult     Volume            Pop             Lap          electrons
  1    1    1      B    5   --   7.60518377E+01  4.72956892E+00  7.13759787E+00  2.75997883E+00
  2    2    2      B    5   --   7.27615466E+01  4.73130410E+00  7.10360333E+00  2.76108614E+00
  3    3    3      B    5   --   7.61754196E+01  4.74547990E+00  7.19362287E+00  2.75425899E+00
  4    4    1      B    5   --   7.60518377E+01  4.72956892E+00  7.13759787E+00  2.75997883E+00
  5    5    2      B    5   --   7.27615466E+01  4.73130410E+00  7.10360333E+00  2.76108614E+00
  6    6    3      B    5   --   7.61754196E+01  4.74547990E+00  7.19362287E+00  2.75425899E+00
  7    7    4      F    9   --   6.39181418E+01  9.13228643E+00 -2.33346683E+00  7.15614493E+00
  8    8    5      F    9   --   6.52193970E+01  9.12323926E+00 -2.34811141E+00  7.15938791E+00
  9    9    6      F    9   --   6.11487016E+01  9.10245719E+00 -2.41581704E+00  7.14651083E+00
  10   10   7      F    9   --   6.42018219E+01  9.35521306E+00 -2.36857988E+00  7.15673827E+00
  11   11   8      F    9   --   6.49470748E+01  9.11925803E+00 -2.35148944E+00  7.15956816E+00
  12   12   6      F    9   --   6.11487016E+01  9.10245719E+00 -2.41581704E+00  7.14651083E+00
  13   13   9      F    9   --   6.05882314E+01  9.13845536E+00 -2.37103260E+00  7.16099915E+00
  14   14   10     F    9   --   6.11024503E+01  9.09787752E+00 -2.41336645E+00  7.14627834E+00
  15   15   11     F    9   --   5.84673731E+01  9.10118659E+00 -2.43316304E+00  7.14699884E+00
  16   16   9      F    9   --   6.05882314E+01  9.13845536E+00 -2.37103260E+00  7.16099915E+00
  17   17   10     F    9   --   6.11024503E+01  9.09787752E+00 -2.41336645E+00  7.14627834E+00
  18   18   11     F    9   --   5.84673731E+01  9.10118659E+00 -2.43316304E+00  7.14699884E+00
  19   19   12     F    9   --   6.05423883E+01  9.18280876E+00 -2.37889959E+00  7.16140502E+00
  20   20   13     F    9   --   6.03033152E+01  9.13930853E+00 -2.37097601E+00  7.14467246E+00
  21   21   14     F    9   --   5.85851470E+01  9.09878264E+00 -2.42989525E+00  7.14713946E+00
  22   22   12     F    9   --   6.05423883E+01  9.18280876E+00 -2.37889959E+00  7.16140502E+00
  23   23   15     F    9   --   6.02034262E+01  9.25775090E+00 -2.39488130E+00  7.14464603E+00
  24   24   14     F    9   --   5.85851470E+01  9.09878264E+00 -2.42989525E+00  7.14713946E+00
  25   25   7      F    9   --   6.42018219E+01  9.35521306E+00 -2.36857988E+00  7.15673827E+00
  26   26   8      F    9   --   6.49470748E+01  9.11925803E+00 -2.35148944E+00  7.15956816E+00
  27   27   15     F    9   --   6.02034262E+01  9.25775090E+00 -2.39488130E+00  7.14464603E+00
  28   28   4      F    9   --   6.39181418E+01  9.13228643E+00 -2.33346683E+00  7.15614493E+00
  29   29   5      F    9   --   6.52193970E+01  9.12323926E+00 -2.34811141E+00  7.15938791E+00
  30   30   13     F    9   --   6.03033152E+01  9.13930853E+00 -2.37097601E+00  7.14467246E+00
  31   31   16     Ag   47  --   1.56786599E+02  4.50586106E+01  2.27997845E+00  1.86268311E+01
  32   32   16     Ag   47  --   1.56786599E+02  4.50586106E+01  2.27997845E+00  1.86268311E+01
  33   33   17     Pb   82  --   2.02739009E+02  7.84364090E+01  4.89487632E+00  1.52673556E+01
  34   34   17     Pb   82  --   2.02739009E+02  7.84364090E+01  4.89487632E+00  1.52673556E+01
------------------------------------------------------------------------------------------------
  Sum                            2.64748376E+03  4.95099993E+02  1.14408927E-10  2.56000000E+02
```

critic2 took 9.2 s, reading the grids included, with 16 threads (AMD EPYC).

| Element | Valence | Mean N | Hirshfeld charge (e) | Bader charge (e) |
| --- | --- | --- | --- | --- |
| Ag | 19 | 18.627 | +0.373 | +0.857 |
| B | 3 | 2.758 | +0.242 | +2.505 |
| Pb | 16 | 15.267 | +0.733 | +1.746 |
| F | 7 | 7.153 | -0.153 | -0.843 |

The nominal charges are oxidation states that were assumed with the composition, and not calculated, so they need not be this structure's. Against them the mean Bader charges are Ag +0.86 for +1 (86%), B +2.51 for +3 (84%), Pb +1.75 for +2 (87%) and F -0.84 for -1 (84%).

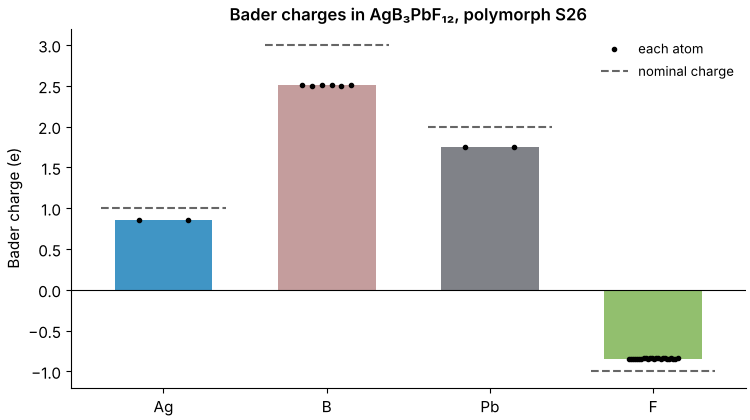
The Bader charge of each atom (dots) and each element's mean (bars), with the assumed nominal charges (dashed).

Neighbours are pairs with no third atom in the sphere that they span, and within 1.2 times either atom's nearest distance, with each distance scaled by the two covalent radii. A contact with under a fifth of the density of the densest one between the same elements is left out, as is one whose line dips twice. Along each pair's straight line the density of all electrons was interpolated, and its least value found. That lies close to the bond critical point of an unbent bond. It is low where closed shells touch, and higher where electrons are shared. Its place divides the distance into two radii.

| Pair | Distance (Å) | In the cell | Least density (e/Å³) | First radius (Å) | Second radius (Å) |
| --- | --- | --- | --- | --- | --- |
| B3–F1 | 1.377 | 2 | 1.222 | 0.45 | 0.92 |
| B3–F4 | 1.377 | 2 | 1.224 | 0.45 | 0.92 |
| B1–F2 | 1.386 | 2 | 1.187 | 0.46 | 0.93 |
| B1–F5 | 1.388 | 2 | 1.181 | 0.46 | 0.93 |
| B2–F12 | 1.397 | 2 | 1.157 | 0.46 | 0.94 |
| B2–F10 | 1.397 | 2 | 1.158 | 0.46 | 0.94 |
| B2–F7 | 1.405 | 2 | 1.132 | 0.46 | 0.94 |
| B2–F3 | 1.406 | 2 | 1.128 | 0.46 | 0.94 |
| B1–F6 | 1.425 | 2 | 1.071 | 0.47 | 0.95 |
| B1–F9 | 1.426 | 2 | 1.068 | 0.47 | 0.96 |
| B3–F11 | 1.427 | 2 | 1.053 | 0.47 | 0.96 |
| B3–F8 | 1.428 | 2 | 1.051 | 0.47 | 0.96 |
| Ag–F10 | 2.478 | 2 | 0.211 | 1.31 | 1.16 |
| Ag–F12 | 2.481 | 2 | 0.209 | 1.31 | 1.17 |
| Ag–F8 | 2.496 | 2 | 0.200 | 1.32 | 1.17 |
| Ag–F11 | 2.506 | 2 | 0.195 | 1.33 | 1.18 |
| Ag–F12 | 2.554 | 2 | 0.163 | 1.38 | 1.17 |
| Ag–F10 | 2.561 | 2 | 0.160 | 1.38 | 1.18 |
| Ag–F6 | 2.705 | 2 | 0.121 | 1.43 | 1.27 |
| Ag–F9 | 2.725 | 2 | 0.115 | 1.44 | 1.28 |
| Ag–F9 | 2.957 | 2 | 0.072 | 1.57 | 1.39 |
| Pb–F11 | 2.568 | 2 | 0.205 | 1.39 | 1.18 |
| Pb–F8 | 2.570 | 2 | 0.204 | 1.39 | 1.18 |
| Pb–F5 | 2.686 | 2 | 0.147 | 1.45 | 1.24 |
| Pb–F2 | 2.692 | 2 | 0.145 | 1.45 | 1.24 |
| Pb–F1 | 2.699 | 2 | 0.144 | 1.46 | 1.24 |
| Pb–F4 | 2.713 | 2 | 0.140 | 1.47 | 1.25 |
| Pb–F9 | 2.756 | 2 | 0.142 | 1.49 | 1.27 |
| Pb–F6 | 2.756 | 2 | 0.141 | 1.49 | 1.27 |
| Pb–F3 | 2.764 | 2 | 0.131 | 1.49 | 1.27 |
| Pb–F7 | 2.772 | 2 | 0.129 | 1.50 | 1.28 |
| Pb–F7 | 2.820 | 2 | 0.121 | 1.52 | 1.30 |
| Pb–F3 | 2.822 | 2 | 0.121 | 1.52 | 1.30 |

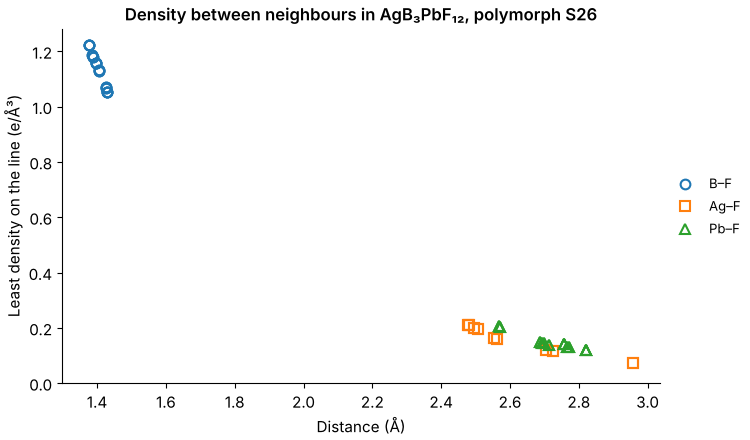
The least electron density on the straight line between each pair of neighbours, against their distance.

This is the density in e/Å³ along the densest contact of each pair of elements, against the share of the way from the first atom to the second.

| Share | B–F, 1.38 Å | Ag–F, 2.48 Å | Pb–F, 2.57 Å |
| --- | --- | --- | --- |
| 0.15 | 11.6 | 18.7 | 29 |
| 0.20 | 4 | 11.5 | 12.8 |
| 0.25 | 1.83 | 5.71 | 5.67 |
| 0.30 | 1.28 | 2.61 | 2.52 |
| 0.35 | 1.24 | 1.21 | 1.19 |
| 0.40 | 1.38 | 0.596 | 0.616 |
| 0.45 | 1.63 | 0.327 | 0.349 |
| 0.50 | 2 | 0.225 | 0.233 |
| 0.55 | 2.51 | 0.218 | 0.206 |
| 0.60 | 3.23 | 0.293 | 0.259 |
| 0.65 | 4.26 | 0.49 | 0.419 |
| 0.70 | 5.69 | 0.925 | 0.786 |
| 0.75 | 7.55 | 1.83 | 1.58 |
| 0.80 | 9.8 | 3.65 | 3.24 |
| 0.85 | 13.9 | 7.05 | 6.44 |

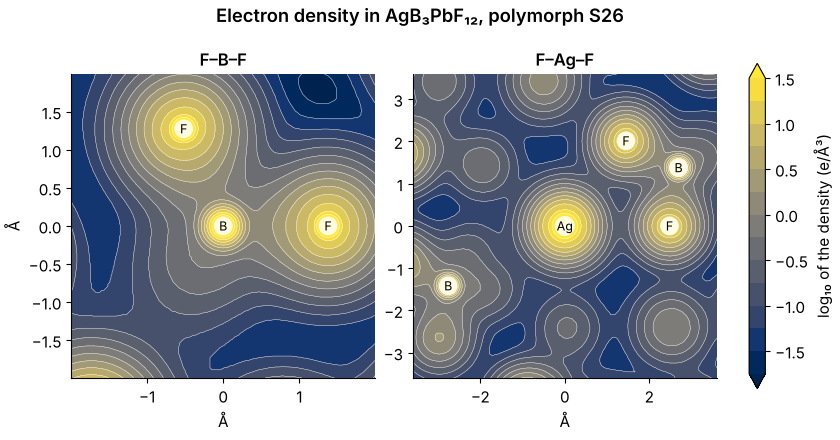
The density of all electrons in planes through F–B–F and F–Ag–F, with contours a quarter of a decade apart. Atoms within 0.35 Å of a plane are labelled.

The electron localisation function, ELF, is near 1 where electrons pair, 0.5 in a uniform gas, and near 0 between closed shells. It was found from the smooth valence orbitals on a grid of 42×48×56 points, so it is only qualitative near a nucleus, and means nothing inside the cores. These are its values along the same lines.

| Share | B–F | Ag–F | Pb–F |
| --- | --- | --- | --- |
| 0.25 | 0.34 | 0.60 | 0.16 |
| 0.30 | 0.56 | 0.52 | 0.28 |
| 0.35 | 0.73 | 0.38 | 0.39 |
| 0.40 | 0.81 | 0.23 | 0.40 |
| 0.45 | 0.84 | 0.11 | 0.26 |
| 0.50 | 0.85 | 0.05 | 0.11 |
| 0.55 | 0.85 | 0.07 | 0.07 |
| 0.60 | 0.83 | 0.20 | 0.18 |
| 0.65 | 0.81 | 0.52 | 0.45 |
| 0.70 | 0.76 | 0.77 | 0.73 |
| 0.75 | 0.68 | 0.84 | 0.83 |

| Pair | Mean ELF where the density is least |
| --- | --- |
| B–F | 0.65 |
| Ag–F | 0.04 |
| Pb–F | 0.05 |

Only the outer shell of B counts in this ELF, which raises it beside that element even where a bond is ionic. A high value there doesn't show covalent bonding.

Its maxima above 0.6 that lie over 0.45 Å from every nucleus mark bonding pairs, lone pairs, or the closed outer shell of an anion or a cation. One this close to a heavy atom can lie inside its core. In a void with almost no density the function is unreliable. Those over 0.5 Å beyond the nearest atom's covalent radius aren't listed. This is the highest beside each site.

| Nearest site | ELF | Fractional position | Distance (Å) | Next nearest | Its distance (Å) |
| --- | --- | --- | --- | --- | --- |
| F7 | 0.86 | 0.810 0.604 0.893 | 0.55 | B2 | 1.64 |
| F10 | 0.86 | 0.119 0.979 0.304 | 0.54 | B2 | 1.67 |
| F3 | 0.86 | 0.690 0.000 0.893 | 0.53 | B2 | 1.63 |
| F4 | 0.86 | 0.571 0.354 0.929 | 0.55 | B3 | 1.69 |
| F12 | 0.86 | 0.405 0.208 0.304 | 0.53 | B2 | 1.75 |
| F11 | 0.86 | 0.857 0.958 0.214 | 0.55 | B3 | 1.72 |
| F1 | 0.86 | 0.048 0.833 0.054 | 0.59 | B3 | 1.69 |
| F8 | 0.86 | 0.619 0.375 0.179 | 0.60 | B3 | 1.70 |
| F6 | 0.86 | 0.929 0.312 0.464 | 0.59 | B1 | 1.72 |
| F2 | 0.86 | 0.119 0.583 0.286 | 0.54 | B1 | 1.62 |
| F5 | 0.86 | 0.619 0.354 0.714 | 0.57 | B1 | 1.66 |
| F9 | 0.86 | 0.429 0.271 0.536 | 0.59 | B1 | 1.75 |
| Ag | 0.62 | 0.762 0.104 0.393 | 0.53 | F8 | 2.03 |

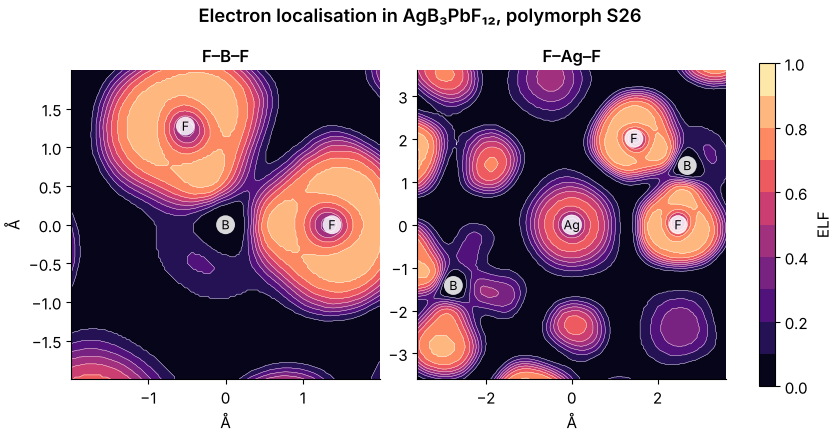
The electron localisation function of the valence electrons in planes through F–B–F and F–Ag–F. Atoms within 0.35 Å of a plane are labelled, and values inside their cores mean nothing. Any specks or ragged edges where the density is low are numerical noise.

VASP averages an electron's electrostatic energy in the smooth density over a small sphere round each nucleus. Between atoms of one element, a lower energy tends to bind the core electrons more tightly. It isn't a core level, which also feels exchange and correlation, and the true shape of the atom's own shells inside its sphere. So calculated core levels can split by more or less. These are VASP's values in eV, with the atoms in order of atomic number.

```
 average (electrostatic) potential at core
       1 -32.9747       2 -33.2559       3 -32.9983       4 -32.9747       5 -33.2559
       6 -32.9983       7-120.7118       8-120.7470       9-121.2652      10-120.6977
      11-120.7535      12-121.2652      13-120.9565      14-121.2632      15-121.1133
      16-120.9565      17-121.2632      18-121.1133      19-120.9521      20-121.1587
      21-121.1107      22-120.9521      23-121.1586      24-121.1107      25-120.6977
      26-120.7535      27-121.1586      28-120.7118      29-120.7470      30-121.1587
      31 -95.3086      32 -95.3086      33 -59.7575      34 -59.7575
```

| Site | Energy at the core (eV) | Below the element's mean (eV) | Madelung potential of the Bader charges (V) | Of the nominal charges (V) |
| --- | --- | --- | --- | --- |
| Ag | -95.309 | 0.00 | -9.19 | -10.77 |
| B1 | -32.975 | -0.10 | -31.30 | -37.18 |
| B2 | -33.256 | +0.18 | -30.84 | -36.86 |
| B3 | -32.998 | -0.08 | -31.66 | -37.78 |
| Pb | -59.758 | 0.00 | -15.27 | -17.69 |
| F1 | -120.712 | -0.28 | +13.38 | +15.90 |
| F2 | -120.747 | -0.24 | +13.58 | +16.20 |
| F3 | -121.265 | +0.27 | +13.73 | +16.31 |
| F4 | -120.698 | -0.29 | +13.36 | +15.88 |
| F5 | -120.754 | -0.24 | +13.58 | +16.21 |
| F6 | -120.957 | -0.03 | +13.33 | +15.92 |
| F7 | -121.263 | +0.27 | +13.72 | +16.31 |
| F8 | -121.113 | +0.12 | +13.09 | +15.61 |
| F9 | -120.952 | -0.04 | +13.30 | +15.90 |
| F10 | -121.159 | +0.17 | +13.72 | +16.44 |
| F11 | -121.111 | +0.12 | +13.07 | +15.61 |
| F12 | -121.159 | +0.17 | +13.75 | +16.45 |

The Madelung potentials are Ewald sums over point charges at the other nuclei. A higher one binds electrons more tightly, but it leaves out the atom's own charge and the shapes of its neighbours, so it need not follow small shifts. Their energy, E = ½ Σ qV, is -11.93 eV per atom with the Bader charges and -16.89 with the nominal ones.

## Thermal expansion and heat capacity of polymorph S26

The phonons here are calculated in the learned interatomic potential that was used for the structure search.

A harmonic crystal doesn't expand. A real one does because its frequencies change with strain, so that straining it can lower the phonons' free energy at the cost of some elastic energy. Two routes are taken. The first expands to first order about the static structure, which gives every direction. The second finds the least of the free energy over several volumes, which also gives the bulk modulus against temperature, but it keeps the static shape of the cell at each volume. Neither includes the change of frequency that the phonons' own amplitudes bring.

### Polymorph S26

The structure (P-1, 34 atoms) was taken from DFT and relaxed again in the learned potential, since phonons need a structure at rest in the forces that are used. Its volume went from 11.539 to 11.664 Å³ per atom, a change of 1.1%, and the furthest that an atom moved within the cell was 0.062 Å. The conventional cell is then a = 6.817, b = 7.349 and c = 9.400 Å, with α = 67.0°, β = 80.9° and γ = 66.2°.

The force constants come from moving each of the 34 atoms of the primitive cell by ±0.02 Å along three axes, in a supercell of 476 atoms whose shortest repeat is 18.6 Å. On a mesh of 8×8×6 wave vectors, which avoids Γ, the frequencies reach 37.13 THz and average 12.66 THz. As interpolated, the lowest is imaginary, at 0.68i THz, and the 0.12% of the modes that are imaginary or under 0.1 THz are left out of every sum.

The softest interpolated modes were calculated again in supercells that hold their wave vectors, which are given in the conventional cell's reciprocal axes.

| q | Atoms in the supercell | Lowest mode as interpolated (THz) | Calculated directly (THz) |
| --- | --- | --- | --- |
| (2/9, 2/9, 1/9) | 306 | 0.69i | 0.50 |
| (0, 0, 1/2) | 68 | 0.51i | 0.31i |
| (−1/4, −1/4, −1/8) | 272 | 0.65i | 0.52 |

The mesh's modes are spread as follows, per atom of the crystal. Each mode is divided among the elements by their shares of its kinetic energy.

| Frequency (THz) | All | B | F | Ag | Pb |
| --- | --- | --- | --- | --- | --- |
| 0.00 to 1.24 | 0.1376 | 0.0029 | 0.0273 | 0.0538 | 0.0536 |
| 1.24 to 2.48 | 0.3560 | 0.0151 | 0.1827 | 0.0627 | 0.0955 |
| 2.48 to 3.71 | 0.3615 | 0.0156 | 0.2949 | 0.0298 | 0.0213 |
| 3.71 to 4.95 | 0.3753 | 0.0172 | 0.3380 | 0.0165 | 0.0037 |
| 4.95 to 6.19 | 0.1778 | 0.0121 | 0.1521 | 0.0126 | 0.0010 |
| 9.90 to 11.14 | 0.1880 | 0.0002 | 0.1876 | 0.0001 | 0.0000 |
| 11.14 to 12.38 | 0.1650 | 0.0003 | 0.1644 | 0.0002 | 0.0000 |
| 14.85 to 16.09 | 0.3767 | 0.0276 | 0.3490 | 0.0000 | 0.0000 |
| 16.09 to 17.33 | 0.1527 | 0.0112 | 0.1415 | 0.0000 | 0.0000 |
| 22.28 to 23.52 | 0.1060 | 0.0018 | 0.1042 | 0.0000 | 0.0000 |
| 23.52 to 24.76 | 0.0705 | 0.0003 | 0.0701 | 0.0000 | 0.0000 |
| 28.47 to 29.71 | 0.0911 | 0.0749 | 0.0162 | 0.0000 | 0.0000 |
| 29.71 to 30.95 | 0.0265 | 0.0216 | 0.0049 | 0.0000 | 0.0000 |
| 30.95 to 32.19 | 0.1308 | 0.1041 | 0.0266 | 0.0000 | 0.0000 |
| 32.19 to 33.42 | 0.1317 | 0.1054 | 0.0263 | 0.0000 | 0.0000 |
| 33.42 to 34.66 | 0.0803 | 0.0644 | 0.0158 | 0.0000 | 0.0000 |
| 34.66 to 35.90 | 0.0411 | 0.0326 | 0.0084 | 0.0000 | 0.0000 |
| 35.90 to 37.14 | 0.0279 | 0.0219 | 0.0060 | 0.0000 | 0.0000 |

#### Heat capacity and entropy

With x = hν/kT, a mode adds k·x²eˣ/(eˣ − 1)² to the heat capacity, k[x/(eˣ − 1) − ln(1 − e⁻ˣ)] to the entropy, and hν/2 + kT ln(1 − e⁻ˣ) to the free energy. These are averaged over the mesh, and given per atom. The mean square frequency is 281.26 THz², which corresponds to a Debye temperature of (h/k)·√(5⟨ν²⟩/3) = 1039 K.

| T (K) | Free energy (meV) | Energy (meV) | Entropy (k) | Cv (k) | Cv (J/(g K)) |
| --- | --- | --- | --- | --- | --- |
| 0 | 78.51 | 78.51 | 0.0000 | 0.0000 | 0.0000 |
| 30 | 78.32 | 78.88 | 0.2183 | 0.3828 | 0.0940 |
| 40 | 78.07 | 79.29 | 0.3533 | 0.5616 | 0.1379 |
| 50 | 77.71 | 79.85 | 0.4960 | 0.7192 | 0.1766 |
| 75 | 76.26 | 81.73 | 0.8466 | 1.0079 | 0.2476 |
| 100 | 74.08 | 84.12 | 1.1651 | 1.2063 | 0.2963 |
| 125 | 71.26 | 86.90 | 1.4520 | 1.3671 | 0.3358 |
| 150 | 67.85 | 90.00 | 1.7140 | 1.5081 | 0.3704 |
| 200 | 59.43 | 97.03 | 2.1819 | 1.7487 | 0.4295 |
| 250 | 49.12 | 105.01 | 2.5941 | 1.9464 | 0.4781 |
| 300 | 37.14 | 113.76 | 2.9639 | 2.1101 | 0.5183 |
| 350 | 23.63 | 123.15 | 3.2997 | 2.2457 | 0.5516 |
| 400 | 8.74 | 133.08 | 3.6071 | 2.3574 | 0.5790 |
| 450 | −7.42 | 143.44 | 3.8902 | 2.4494 | 0.6016 |
| 500 | −24.75 | 154.16 | 4.1524 | 2.5251 | 0.6202 |
| 600 | −62.61 | 176.44 | 4.6235 | 2.6394 | 0.6483 |
| 700 | −104.27 | 199.55 | 5.0367 | 2.7189 | 0.6678 |
| 800 | −149.28 | 223.24 | 5.4037 | 2.7757 | 0.6817 |
| 900 | −197.29 | 247.34 | 5.7331 | 2.8172 | 0.6919 |
| 1000 | −248.00 | 271.76 | 6.0316 | 2.8484 | 0.6996 |

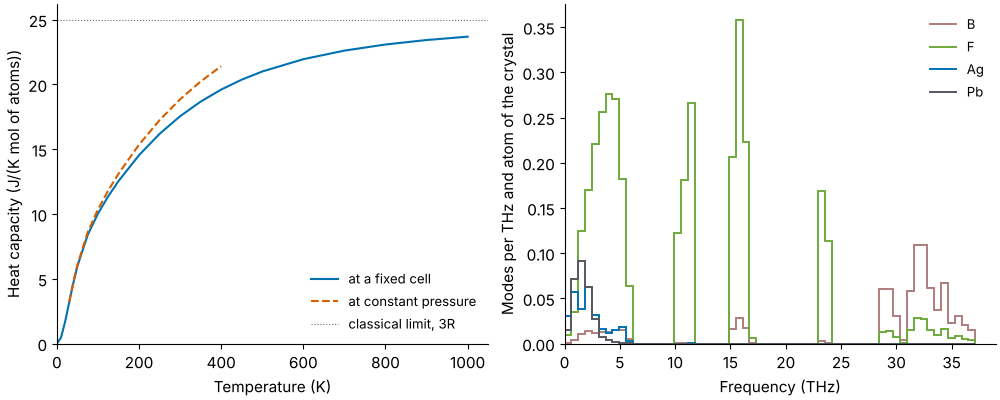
The lattice's heat capacity in S26 (left), and the density of the phonons from which it comes, divided among the elements by their shares of each mode's kinetic energy (right). The curve at constant pressure ends before the strain from warming passes 1.7% in the mean or 3% in one direction.

#### Stiffness

The cell was strained by ±0.6% in each of the six Voigt directions, with shears as engineering strains, and its atoms were relaxed each time. x, y and z are the Cartesian axes in which the conventional cell's unit vectors are a = (−1.000, 0.000, 0.000), b = (−0.404, −0.915, 0.000), c = (−0.158, −0.358, 0.920). Stresses are in GPa, and positive in tension.

| Strain | xx | yy | zz | yz | xz | xy | Energy (meV/atom) | Largest shift (Å) |
| --- | --- | --- | --- | --- | --- | --- | --- | --- |
| +xx | 0.477 | 0.161 | 0.251 | 0.000 | 0.000 | 0.017 | 0.109 | 0.010 |
| −xx | −0.516 | −0.166 | −0.270 | 0.000 | 0.000 | −0.017 | 0.115 | 0.010 |
| +yy | 0.158 | 0.392 | 0.213 | 0.000 | 0.000 | 0.061 | 0.090 | 0.008 |
| −yy | −0.169 | −0.421 | −0.224 | 0.000 | 0.000 | −0.068 | 0.095 | 0.008 |
| +zz | 0.257 | 0.215 | 0.545 | 0.000 | 0.000 | −0.011 | 0.124 | 0.010 |
| −zz | −0.265 | −0.222 | −0.594 | 0.000 | 0.000 | 0.009 | 0.132 | 0.009 |
| +yz | −0.001 | −0.010 | 0.000 | 0.061 | 0.012 | −0.004 | 0.013 | 0.053 |
| −yz | −0.001 | −0.011 | 0.000 | −0.060 | −0.012 | −0.004 | 0.013 | 0.054 |
| +xz | −0.004 | −0.001 | −0.003 | 0.013 | 0.061 | 0.000 | 0.013 | 0.020 |
| −xz | −0.004 | −0.001 | −0.003 | −0.013 | −0.061 | 0.000 | 0.013 | 0.020 |
| +xy | 0.017 | 0.061 | −0.011 | 0.000 | 0.000 | 0.068 | 0.018 | 0.007 |
| −xy | −0.018 | −0.068 | 0.009 | 0.000 | 0.000 | −0.068 | 0.019 | 0.007 |

Each column of the stiffness is the difference between two such stresses over 0.012. So C₁₁ = (0.477 − (−0.516))/0.012 = 82.8 GPa. Making the matrix symmetric and giving it the relaxed structure's symmetry changes no entry by more than 0.1 GPa.

| C (GPa) | xx | yy | zz | yz | xz | xy |
| --- | --- | --- | --- | --- | --- | --- |
| xx | 82.8 | 27.3 | 43.4 | 0.0 | 0.0 | 2.9 |
| yy | 27.3 | 67.7 | 36.4 | 0.0 | 0.0 | 10.8 |
| zz | 43.4 | 36.4 | 95.0 | 0.0 | 0.0 | −1.7 |
| yz | 0.0 | 0.0 | 0.0 | 10.0 | 2.0 | 0.0 |
| xz | 0.0 | 0.0 | 0.0 | 2.0 | 10.1 | 0.0 |
| xy | 2.9 | 10.8 | −1.7 | 0.0 | 0.0 | 11.3 |

Its least eigenvalue is 8.1 GPa, so it resists every strain. Its inverse is the compliance S, and one over the sum of S's upper left nine entries is the static bulk modulus under even pressure, 45.0 GPa.

#### Grüneisen parameters

The force constants were calculated again in each of the twelve strained cells. A mode with eigenvector e and angular frequency ω then has γᵢ = −⟨e|∂D/∂εᵢ|e⟩/(2ω²) = −∂ln ω/∂εᵢ, where D is the dynamical matrix, and its volume parameter is the mean of γ along x, y and z. The optical modes at Γ are these. Each tensor is given the relaxed structure's symmetry, since a supercell can have less. Modes within 0.005 THz share their mean. No separate long-range electric term is added to the phonons, so the splitting of longitudinal from transverse optical modes is missing at Γ and rough near it.

| Mode | THz | Mostly | γ xx | γ yy | γ zz | γ volume |
| --- | --- | --- | --- | --- | --- | --- |
| 4 | 0.42 | Ag 83% | 14.80 | 35.86 | 5.83 | 18.83 |
| 5 | 0.53 | Pb 40% | 57.86 | 56.53 | 55.31 | 56.57 |
| 6 | 0.76 | Ag 53% | 18.27 | 20.83 | 12.24 | 17.11 |
| 7 | 0.99 | Pb 54% | 6.06 | 6.52 | 8.33 | 6.97 |
| 8 | 1.28 | Pb 57% | 8.48 | 0.61 | 6.88 | 5.33 |
| 9 | 1.49 | F 64% | 13.22 | 3.75 | 6.56 | 7.84 |
| 10 | 1.68 | F 72% | −0.39 | 3.83 | 4.87 | 2.77 |
| 11 | 1.72 | F 91% | −1.36 | 2.87 | 0.57 | 0.69 |
| 12 | 1.74 | Pb 43% | 4.64 | 4.35 | 3.11 | 4.03 |
| 13 | 1.86 | F 53% | 1.78 | 2.66 | 1.00 | 1.81 |
| 14 | 1.94 | Pb 55% | 2.20 | 2.25 | 8.97 | 4.48 |
| 15 | 2.14 | Pb 92% | 1.56 | 0.97 | 8.13 | 3.55 |
| 16 | 2.24 | F 65% | 4.10 | 3.28 | 2.77 | 3.38 |
| 17 | 2.28 | F 48% | 1.68 | 2.24 | 2.58 | 2.17 |
| 18 | 2.34 | Ag 45% | 3.77 | 0.97 | 1.51 | 2.08 |
| 19 | 2.38 | F 82% | 5.05 | 1.77 | 3.35 | 3.39 |
| 20 | 2.58 | F 92% | 1.50 | 3.64 | 3.97 | 3.04 |
| 21 | 2.72 | F 83% | 0.73 | 2.38 | 1.56 | 1.56 |
| 22 | 2.87 | F 66% | 2.21 | 1.80 | 3.38 | 2.46 |
| 23 | 3.09 | F 86% | 0.27 | 1.08 | 1.02 | 0.79 |
| 24 | 3.17 | F 90% | 2.65 | 0.52 | 1.91 | 1.69 |
| 25 | 3.18 | F 84% | 1.34 | 1.34 | 2.78 | 1.82 |
| 26 | 3.26 | F 96% | 1.33 | 1.48 | 3.51 | 2.11 |
| 27 | 3.32 | F 81% | 1.36 | 0.77 | 2.87 | 1.67 |
| 28 | 3.35 | F 89% | 2.72 | 4.03 | 0.75 | 2.50 |
| 29 | 3.67 | F 95% | 1.22 | 1.41 | 1.98 | 1.53 |
| 30 | 3.71 | F 71% | 1.11 | 0.50 | 2.53 | 1.38 |
| 31 | 3.82 | F 92% | 1.62 | 2.75 | 2.74 | 2.37 |
| 32 | 3.93 | F 89% | 1.90 | 0.05 | 4.51 | 2.15 |
| 33 | 3.96 | F 88% | 1.12 | 0.88 | 2.06 | 1.35 |
| 34 | 4.09 | F 96% | 3.04 | 1.17 | 2.83 | 2.35 |
| 35 | 4.11 | F 95% | 2.29 | 2.06 | 2.72 | 2.36 |
| 36 | 4.39 | F 97% | 1.61 | 0.97 | 0.83 | 1.14 |
| 37 | 4.49 | F 91% | 2.28 | 3.90 | 1.94 | 2.71 |
| 38 | 4.62 | F 94% | 1.77 | 1.80 | 2.57 | 2.05 |
| 39 | 4.65 | F 91% | 3.62 | 1.92 | 2.24 | 2.59 |
| 40 | 4.70 | F 89% | 1.61 | 1.67 | 1.94 | 1.74 |
| 41 | 4.84 | F 95% | 2.69 | 1.16 | 1.44 | 1.76 |
| 42 | 4.99 | F 68% | 2.22 | 0.76 | 2.68 | 1.89 |
| 43 | 4.99 | F 89% | 2.22 | 0.76 | 2.68 | 1.89 |
| 44 | 5.00 | F 65% | 1.08 | 1.17 | 5.19 | 2.48 |
| 45 | 5.12 | F 98% | 2.27 | 0.91 | 1.39 | 1.53 |
| 46 | 5.20 | F 89% | 3.19 | 1.20 | 1.40 | 1.93 |
| 47 | 5.43 | F 96% | 2.76 | 1.49 | 2.65 | 2.30 |
| 48 | 5.76 | F 91% | 2.75 | 2.16 | 2.32 | 2.41 |
| 49 | 10.00 | F 100% | 0.14 | 0.17 | 0.24 | 0.18 |
| 50 | 10.06 | F 100% | 0.09 | 0.00 | 0.24 | 0.11 |
| 51 | 10.47 | F 100% | 0.17 | 0.41 | 0.32 | 0.30 |
| 52 | 10.83 | F 100% | 0.53 | 0.18 | 0.23 | 0.31 |
| 53 | 10.94 | F 100% | 0.65 | 0.28 | 0.40 | 0.44 |
| 54 | 11.10 | F 100% | −0.21 | 0.09 | 0.51 | 0.13 |
| 55 | 11.22 | F 99% | 0.38 | 0.40 | 0.60 | 0.46 |
| 56 | 11.35 | F 100% | 0.18 | 0.40 | 0.25 | 0.27 |
| 57 | 11.40 | F 100% | 0.15 | 0.38 | 0.27 | 0.27 |
| 58 | 11.46 | F 100% | 0.36 | 0.25 | 0.37 | 0.33 |
| 59 | 11.64 | F 100% | 0.44 | 0.26 | 0.59 | 0.43 |
| 60 | 11.71 | F 100% | 0.26 | 0.19 | 0.58 | 0.34 |
| 61 | 15.20 | F 93% | 0.13 | 0.14 | 0.24 | 0.17 |
| 62 | 15.22 | F 94% | 0.10 | 0.16 | 0.23 | 0.16 |
| 63 | 15.29 | F 91% | 0.28 | 0.06 | 0.27 | 0.20 |
| 64 | 15.34 | F 92% | 0.23 | 0.12 | 0.27 | 0.21 |
| 65 | 15.36 | F 92% | 0.34 | 0.19 | 0.29 | 0.27 |
| 66 | 15.42 | F 90% | 0.10 | 0.15 | 0.22 | 0.16 |
| 67 | 15.54 | F 93% | 0.23 | 0.20 | 0.29 | 0.24 |
| 68 | 15.58 | F 95% | 0.16 | 0.24 | 0.33 | 0.24 |
| 69 | 15.66 | F 93% | 0.43 | 0.14 | 0.28 | 0.28 |
| 70 | 15.80 | F 93% | 0.15 | 0.32 | 0.33 | 0.27 |
| 71 | 15.85 | F 93% | 0.34 | 0.13 | 0.29 | 0.25 |
| 72 | 15.94 | F 93% | 0.22 | 0.14 | 0.27 | 0.21 |
| 73 | 15.97 | F 93% | 0.02 | 0.12 | 0.14 | 0.10 |
| 74 | 16.10 | F 93% | 0.27 | 0.57 | 0.16 | 0.33 |
| 75 | 16.30 | F 92% | 0.24 | 0.40 | 0.19 | 0.28 |
| 76 | 16.36 | F 93% | 0.13 | 0.11 | 0.11 | 0.11 |
| 77 | 16.54 | F 92% | 0.24 | 0.15 | 0.18 | 0.19 |
| 78 | 16.75 | F 92% | 0.29 | 0.36 | 0.17 | 0.27 |
| 79 | 23.15 | F 99% | 0.37 | 0.14 | 0.23 | 0.25 |
| 80 | 23.19 | F 99% | 0.37 | 0.14 | 0.22 | 0.24 |
| 81 | 23.41 | F 98% | 0.40 | 0.33 | 0.28 | 0.34 |
| 82 | 23.57 | F 99% | 0.33 | 0.25 | 0.26 | 0.28 |
| 83 | 23.57 | F 100% | 0.33 | 0.25 | 0.26 | 0.28 |
| 84 | 23.69 | F 99% | 0.35 | 0.27 | 0.28 | 0.30 |
| 85 | 28.55 | B 83% | 0.72 | −0.09 | 0.18 | 0.27 |
| 86 | 28.70 | B 83% | 0.68 | −0.10 | 0.17 | 0.25 |
| 87 | 29.20 | B 81% | 0.62 | −0.05 | 0.00 | 0.19 |
| 88 | 29.86 | B 81% | 0.74 | −0.10 | −0.02 | 0.21 |
| 89 | 31.26 | B 80% | 0.13 | 0.17 | 0.21 | 0.17 |
| 90 | 31.56 | B 80% | 0.36 | −0.06 | 0.19 | 0.16 |
| 91 | 31.75 | B 80% | 0.13 | 0.24 | 0.31 | 0.23 |
| 92 | 31.86 | B 80% | 0.16 | 0.20 | 0.20 | 0.19 |
| 93 | 31.99 | B 79% | −0.08 | 0.43 | 0.30 | 0.22 |
| 94 | 32.26 | B 80% | 0.41 | −0.05 | 0.28 | 0.21 |
| 95 | 32.37 | B 79% | −0.06 | 0.40 | 0.28 | 0.21 |
| 96 | 32.50 | B 81% | 0.15 | 0.15 | 0.26 | 0.19 |
| 97 | 32.70 | B 79% | −0.32 | 0.31 | 0.45 | 0.15 |
| 98 | 34.30 | B 81% | −0.33 | 0.30 | 0.43 | 0.13 |
| 99 | 34.47 | B 80% | 0.23 | 0.16 | 0.22 | 0.20 |
| 100 | 34.55 | B 79% | 0.15 | 0.12 | 0.17 | 0.15 |
| 101 | 34.57 | B 80% | −0.16 | 0.45 | 0.34 | 0.21 |
| 102 | 35.32 | B 80% | −0.21 | 0.49 | 0.37 | 0.22 |

Over the whole mesh, with the branches numbered by frequency at each wave vector:

| Branch | Range (THz) | Mean γ | Its standard deviation | Heat capacity at 300 K (k) | Mostly |
| --- | --- | --- | --- | --- | --- |
| 1 | 0.68i to 0.71 | 18.01 | 15.71 | 0.885 | Ag 52% |
| 2 | 0.13i to 0.87 | 11.60 | 8.19 | 0.994 | Ag 63% |
| 3 | 0.33 to 1.17 | 8.82 | 4.85 | 0.998 | Pb 46% |
| 4 | 0.50 to 1.28 | 7.14 | 3.67 | 0.998 | Pb 54% |
| 5 | 0.57 to 1.48 | 6.70 | 5.17 | 0.997 | Pb 41% |
| 6 | 0.75 to 1.59 | 5.13 | 2.75 | 0.996 | F 44% |
| 7 | 1.04 to 1.65 | 4.38 | 1.75 | 0.996 | F 48% |
| 8 | 1.28 to 1.79 | 4.44 | 1.41 | 0.995 | F 46% |
| 9 | 1.45 to 1.85 | 4.26 | 1.21 | 0.994 | F 48% |
| 10 | 1.53 to 1.96 | 4.13 | 1.02 | 0.993 | F 48% |
| 11 | 1.67 to 2.05 | 3.17 | 0.75 | 0.993 | F 46% |
| 12 | 1.77 to 2.17 | 2.85 | 0.74 | 0.992 | F 50% |
| 13 | 1.86 to 2.26 | 2.71 | 0.77 | 0.991 | F 55% |
| 14 | 1.90 to 2.37 | 2.41 | 0.73 | 0.990 | F 56% |
| 15 | 2.04 to 2.42 | 2.51 | 0.73 | 0.989 | F 56% |
| 16 | 2.16 to 2.49 | 2.57 | 0.62 | 0.988 | F 60% |
| 17 | 2.28 to 2.61 | 2.59 | 0.63 | 0.987 | F 60% |
| 18 | 2.33 to 2.67 | 2.84 | 0.85 | 0.986 | F 68% |
| 19 | 2.42 to 2.78 | 2.50 | 0.81 | 0.985 | F 74% |
| 20 | 2.52 to 2.87 | 2.10 | 0.77 | 0.984 | F 74% |
| 21 | 2.61 to 2.96 | 1.86 | 0.50 | 0.983 | F 76% |
| 22 | 2.75 to 3.10 | 1.91 | 0.42 | 0.982 | F 78% |
| 23 | 2.88 to 3.27 | 1.62 | 0.40 | 0.980 | F 81% |
| 24 | 3.00 to 3.31 | 1.51 | 0.39 | 0.979 | F 87% |
| 25 | 3.06 to 3.37 | 1.57 | 0.39 | 0.978 | F 88% |
| 26 | 3.23 to 3.52 | 1.81 | 0.40 | 0.976 | F 88% |
| 27 | 3.32 to 3.59 | 1.77 | 0.43 | 0.975 | F 87% |
| 28 | 3.39 to 3.66 | 1.82 | 0.33 | 0.974 | F 88% |
| 29 | 3.51 to 3.76 | 1.89 | 0.29 | 0.972 | F 89% |
| 30 | 3.62 to 3.87 | 1.77 | 0.29 | 0.971 | F 90% |
| 31 | 3.75 to 4.02 | 1.88 | 0.33 | 0.969 | F 90% |
| 32 | 3.84 to 4.10 | 1.81 | 0.29 | 0.967 | F 90% |
| 33 | 3.92 to 4.17 | 1.72 | 0.23 | 0.966 | F 90% |
| 34 | 4.00 to 4.26 | 1.77 | 0.22 | 0.965 | F 92% |
| 35 | 4.08 to 4.38 | 1.81 | 0.23 | 0.963 | F 92% |
| 36 | 4.16 to 4.48 | 1.88 | 0.26 | 0.961 | F 91% |
| 37 | 4.23 to 4.54 | 1.94 | 0.27 | 0.960 | F 92% |
| 38 | 4.38 to 4.63 | 1.80 | 0.27 | 0.958 | F 92% |
| 39 | 4.42 to 4.71 | 1.81 | 0.30 | 0.956 | F 90% |
| 40 | 4.55 to 4.87 | 1.77 | 0.23 | 0.954 | F 88% |
| 41 | 4.61 to 5.00 | 1.77 | 0.29 | 0.952 | F 88% |
| 42 | 4.70 to 5.11 | 1.96 | 0.27 | 0.950 | F 88% |
| 43 | 4.79 to 5.19 | 2.14 | 0.17 | 0.948 | F 85% |
| 44 | 4.87 to 5.24 | 2.05 | 0.18 | 0.946 | F 87% |
| 45 | 5.07 to 5.34 | 2.13 | 0.21 | 0.944 | F 81% |
| 46 | 5.18 to 5.45 | 2.13 | 0.12 | 0.942 | F 83% |
| 47 | 5.36 to 5.91 | 2.27 | 0.19 | 0.935 | F 86% |
| 48 | 5.42 to 6.14 | 2.31 | 0.10 | 0.930 | F 90% |
| 49 | 9.96 to 10.39 | 0.21 | 0.03 | 0.806 | F 100% |
| 50 | 10.07 to 10.50 | 0.22 | 0.05 | 0.801 | F 100% |
| 51 | 10.34 to 10.60 | 0.30 | 0.03 | 0.795 | F 100% |
| 52 | 10.59 to 10.86 | 0.30 | 0.03 | 0.787 | F 100% |
| 53 | 10.61 to 10.99 | 0.42 | 0.04 | 0.783 | F 100% |
| 54 | 10.90 to 11.18 | 0.25 | 0.15 | 0.775 | F 100% |
| 55 | 11.04 to 11.23 | 0.35 | 0.16 | 0.772 | F 100% |
| 56 | 11.16 to 11.35 | 0.27 | 0.08 | 0.769 | F 100% |
| 57 | 11.28 to 11.44 | 0.29 | 0.02 | 0.766 | F 100% |
| 58 | 11.35 to 11.50 | 0.30 | 0.02 | 0.763 | F 100% |
| 59 | 11.51 to 11.70 | 0.36 | 0.03 | 0.756 | F 100% |
| 60 | 11.54 to 11.75 | 0.35 | 0.03 | 0.754 | F 100% |
| 61 | 15.13 to 15.26 | 0.17 | 0.00 | 0.624 | F 94% |
| 62 | 15.21 to 15.28 | 0.17 | 0.00 | 0.623 | F 94% |
| 63 | 15.28 to 15.43 | 0.24 | 0.04 | 0.619 | F 92% |
| 64 | 15.33 to 15.51 | 0.23 | 0.03 | 0.617 | F 92% |
| 65 | 15.36 to 15.58 | 0.23 | 0.03 | 0.615 | F 91% |
| 66 | 15.42 to 15.63 | 0.19 | 0.05 | 0.612 | F 92% |
| 67 | 15.54 to 15.67 | 0.25 | 0.03 | 0.610 | F 93% |
| 68 | 15.58 to 15.68 | 0.25 | 0.02 | 0.609 | F 93% |
| 69 | 15.63 to 15.71 | 0.25 | 0.03 | 0.607 | F 93% |
| 70 | 15.66 to 15.80 | 0.27 | 0.03 | 0.605 | F 93% |
| 71 | 15.72 to 15.87 | 0.23 | 0.04 | 0.603 | F 93% |
| 72 | 15.77 to 15.95 | 0.20 | 0.01 | 0.599 | F 93% |
| 73 | 15.95 to 16.18 | 0.16 | 0.06 | 0.593 | F 93% |
| 74 | 16.08 to 16.24 | 0.27 | 0.07 | 0.590 | F 93% |
| 75 | 16.16 to 16.34 | 0.24 | 0.07 | 0.586 | F 93% |
| 76 | 16.26 to 16.42 | 0.24 | 0.09 | 0.582 | F 93% |
| 77 | 16.47 to 16.63 | 0.19 | 0.02 | 0.575 | F 92% |
| 78 | 16.50 to 16.76 | 0.22 | 0.03 | 0.572 | F 92% |
| 79 | 23.11 to 23.19 | 0.24 | 0.00 | 0.355 | F 99% |
| 80 | 23.16 to 23.24 | 0.24 | 0.00 | 0.354 | F 99% |
| 81 | 23.35 to 23.51 | 0.34 | 0.00 | 0.348 | F 98% |
| 82 | 23.43 to 23.57 | 0.33 | 0.01 | 0.345 | F 98% |
| 83 | 23.55 to 23.62 | 0.25 | 0.01 | 0.343 | F 100% |
| 84 | 23.59 to 23.70 | 0.27 | 0.01 | 0.341 | F 100% |
| 85 | 28.57 to 29.15 | 0.26 | 0.01 | 0.215 | B 83% |
| 86 | 28.66 to 29.37 | 0.25 | 0.01 | 0.212 | B 82% |
| 87 | 29.20 to 29.64 | 0.20 | 0.01 | 0.204 | B 81% |
| 88 | 29.64 to 30.56 | 0.21 | 0.00 | 0.193 | B 81% |
| 89 | 31.21 to 31.57 | 0.17 | 0.01 | 0.170 | B 80% |
| 90 | 31.37 to 31.72 | 0.19 | 0.02 | 0.166 | B 80% |
| 91 | 31.59 to 31.92 | 0.21 | 0.02 | 0.163 | B 79% |
| 92 | 31.71 to 32.12 | 0.20 | 0.02 | 0.160 | B 79% |
| 93 | 31.99 to 32.47 | 0.20 | 0.01 | 0.155 | B 80% |
| 94 | 32.16 to 32.70 | 0.20 | 0.01 | 0.152 | B 80% |
| 95 | 32.29 to 32.88 | 0.20 | 0.01 | 0.149 | B 80% |
| 96 | 32.54 to 33.05 | 0.18 | 0.02 | 0.146 | B 80% |
| 97 | 32.76 to 33.98 | 0.18 | 0.02 | 0.140 | B 80% |
| 98 | 33.33 to 34.30 | 0.18 | 0.02 | 0.133 | B 80% |
| 99 | 33.79 to 34.72 | 0.17 | 0.02 | 0.127 | B 80% |
| 100 | 34.08 to 35.18 | 0.19 | 0.02 | 0.123 | B 80% |
| 101 | 34.74 to 36.75 | 0.20 | 0.01 | 0.109 | B 79% |
| 102 | 35.21 to 37.13 | 0.18 | 0.01 | 0.103 | B 79% |

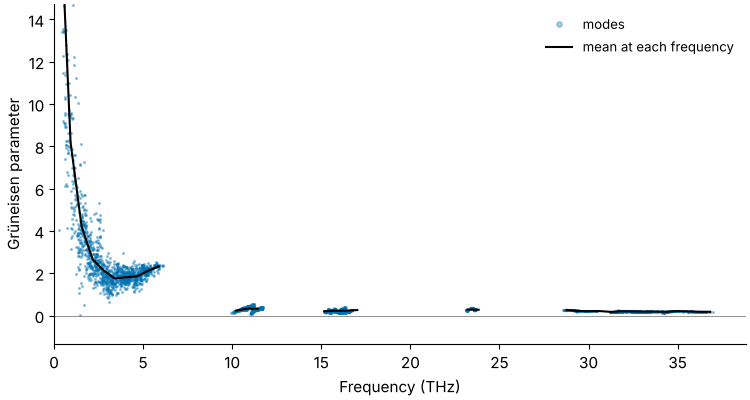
The volume Grüneisen parameters of 2,500 modes of S26 picked at random from the mesh, of which 20 lie outside the plot. A positive one softens as the crystal swells. Modes with a negative one hold 0.0% of the heat capacity at 300 K.

#### Expansion to first order

Warming at a fixed cell builds up a thermal pressure, positive in compression, whose slope with temperature is Σ c·γᵢ/V over the modes, where c is a mode's heat capacity. Letting the cell yield turns that into α = S·Σ c·γ/V. At 300 K, Cv = 2.1101 k per atom and V = 11.664 Å³ per atom, so Cv/V = 2.4977 MPa/K.

| Direction | γ, weighted by heat capacity | Thermal pressure's slope (MPa/K) | α (10⁻⁶/K) |
| --- | --- | --- | --- |
| xx | 2.164 | 5.405 | 36.45 |
| yy | 2.038 | 5.090 | 57.08 |
| zz | 2.371 | 5.921 | 22.81 |
| yz | 0.000 | 0.000 | 0.05 |
| xz | 0.000 | 0.000 | −0.04 |
| xy | 0.020 | 0.049 | −55.87 |

The first three add up to a volume coefficient of 116.3×10⁻⁶/K, and the shears are engineering strains. The tensor's principal values are 17.0, 22.8, 76.5×10⁻⁶/K. Zero-point motion alone swells the static cell by 1.04% in volume. The heat capacity at constant pressure adds T·V·α·C·α, which is 0.1571 k per atom at 300 K.

| T (K) | γ = αBV/Cv | α along a (10⁻⁶/K) | along b | along c | α volume | Volume over the static one (%) | Cp (J/(K mol of atoms)) |
| --- | --- | --- | --- | --- | --- | --- | --- |
| 30 | 5.669 | 17.04 | 20.53 | 7.52 | 57.07 | 1.133 | 3.214 |
| 40 | 4.657 | 20.66 | 23.10 | 10.59 | 68.78 | 1.196 | 4.730 |
| 50 | 4.115 | 23.54 | 25.02 | 13.16 | 77.83 | 1.269 | 6.076 |
| 75 | 3.489 | 28.36 | 28.07 | 17.46 | 92.47 | 1.484 | 8.585 |
| 100 | 3.167 | 31.05 | 29.71 | 19.83 | 100.47 | 1.726 | 10.353 |
| 125 | 2.928 | 32.66 | 30.68 | 21.24 | 105.26 | 1.984 | 11.811 |
| 150 | 2.734 | 33.72 | 31.34 | 22.16 | 108.42 | 2.251 | 13.105 |
| 200 | 2.443 | 35.05 | 32.17 | 23.28 | 112.34 | 2.804 | 15.351 |
| 250 | 2.241 | 35.89 | 32.70 | 23.94 | 114.72 | 3.372 | 17.241 |
| 300 | 2.097 | 36.47 | 33.07 | 24.38 | 116.34 | 3.950 | 18.851 |
| 350 | 1.990 | 36.89 | 33.36 | 24.70 | 117.52 | 4.535 | 20.227 |
| 400 | 1.910 | 37.20 | 33.58 | 24.95 | 118.41 | 5.125 | 21.406 |

Under 30 K the mesh is too coarse for the few modes that count. By 450 K the strain from warming has passed 1.7% in the mean or 3% in one direction, and a theory of first order gives no value.

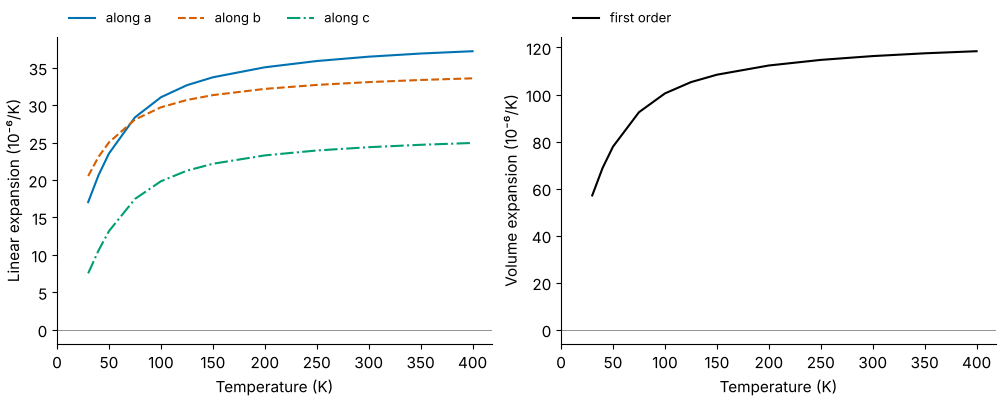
The coefficients of thermal expansion of S26, along the conventional cell's axes to first order (left) and of its volume (right). The first-order curves end before the strain from warming passes 1.7% in the mean or 3% in one direction.

#### The quasi-harmonic approximation over volume

At each of these volumes the cell's shape and the atoms were relaxed in the static potential, and the phonons were calculated again. Energies are in meV per atom, the static one being measured from the static minimum.

| Change (%) | Volume (Å³/atom) | Static energy | Static pressure (GPa) | Lowest mode (THz) | Mean (THz) | Phonons' free energy at 0 K | 300 K | 600 K | 900 K | In the fit |
| --- | --- | --- | --- | --- | --- | --- | --- | --- | --- | --- |
| −3.5 | 11.256 | 2.23 | 1.839 | 0.65i | 12.863 | 79.80 | 41.03 | −55.39 | −186.67 | no |
| −2.0 | 11.431 | 0.70 | 0.984 | 0.66i | 12.769 | 79.22 | 39.38 | −58.42 | −191.13 | no |
| −1.0 | 11.548 | 0.17 | 0.471 | 0.67i | 12.711 | 78.86 | 38.25 | −60.53 | −194.24 | no |
| 0.0 | 11.664 | 0.00 | 0.000 | 0.68i | 12.655 | 78.51 | 37.13 | −62.62 | −197.30 | no |
| 1.0 | 11.781 | 0.10 | −0.107 | 0.67i | 12.631 | 78.36 | 36.90 | −63.03 | −197.90 | no |
| 2.0 | 11.898 | 0.25 | −0.294 | 0.68i | 12.599 | 78.16 | 36.47 | −63.79 | −199.00 | no |
| 3.5 | 12.073 | 0.71 | −0.545 | 0.69i | 12.558 | 77.90 | 35.92 | −64.76 | −200.41 | no |
| 5.0 | 12.247 | 1.43 | −0.774 | 0.69i | 12.517 | 77.65 | 35.31 | −65.88 | −202.04 | no |
| 7.0 | 12.481 | 2.74 | −1.024 | 0.72i | 12.454 | 77.27 | 34.04 | −68.20 | −205.42 | no |
| 9.5 | 12.772 | 4.94 | −1.384 | 0.71i | 12.397 | 76.91 | 33.15 | −69.87 | −207.88 | no |

Modes that are imaginary or under 0.1 THz are left out of the sums, and take their entropy with them. So the fit uses the longest run of volumes round the static one in which a real lowest mode keeps a third of its frequency, the share that is left out changes by under 0.05%, the cell relaxed, and the results lie on smooth curves.

Fewer than five volumes remain, or the least free energy lies outside them even at 0 K, so this route gives no value.

#### Error bars

The first-order calculation was repeated with a supercell of 204 atoms, a mesh of 6×6×4 and strains of ±1.0%. Its lowest mode is 0.85i THz. At 300 K the two runs give the following.

| Run | α along a (10⁻⁶/K) | along b | along c | α volume | γ = αBV/Cv | Static B (GPa) | Cp (J/(K mol of atoms)) | Entropy (J/(K mol of atoms)) |
| --- | --- | --- | --- | --- | --- | --- | --- | --- |
| Main | 36.47 | 33.07 | 24.38 | 116.34 | 2.10 | 45.01 | 18.85 | 24.64 |
| Repeated | 38.77 | 39.38 | 17.07 | 128.57 | 2.33 | 45.03 | 19.06 | 24.48 |

The potential was tested against r²SCAN+rVV10 in a cell of 34 atoms of S26, at rest and with every atom moved at random by about 0.06 Å along each axis, one way and then the opposite way. The part of the forces that changes sign is harmonic, and the part that keeps its sign is anharmonic.

| Part | DFT's rms force (eV/Å) | The potential's over DFT's, by least squares | Rms miss |
| --- | --- | --- | --- |
| Harmonic | 1.6348 | 1.05 | 6% |
| Anharmonic | 0.6838 | 1.05 | 5% |

Scaling each set of constants to match DFT gives a further row. The expansion goes as the cubic constants over the square of the harmonic ones, γ as their plain ratio, B as the harmonic ones, and the entropy as −1.5R times their logarithm.

| Value | Source | Arithmetic | Change |
| --- | --- | --- | --- |
| Volume expansion, first order (10⁻⁶/K) | supercell, mesh and strain | 128.57 − 116.34 | 12.23 |
| Volume expansion, first order (10⁻⁶/K) | the potential against DFT | 116.34 × (1.05²/1.05 − 1) | 5.82 |
| Grüneisen parameter, αBV/Cv | supercell, mesh and strain | 2.33 − 2.10 | 0.23 |
| Grüneisen parameter, αBV/Cv | the potential against DFT | 2.10 × (1.05/1.05 − 1) | 0.00 |
| Cp (J/(K mol of atoms)) | supercell, mesh and strain | 19.06 − 18.85 | 0.21 |
| Cp (J/(K mol of atoms)) | the expansion's bar | 2 × 13.54/116.34 × 1.31, which is Cp − Cv | 0.30 |
| Vibrational entropy (J/(K mol of atoms)) | supercell, mesh and strain | 24.48 − 24.64 | −0.16 |
| Vibrational entropy (J/(K mol of atoms)) | the potential against DFT | 1.5R × ln 1.05 | 0.61 |
| Static bulk modulus (GPa) | supercell, mesh and strain | 45.03 − 45.01 | 0.02 |
| Static bulk modulus (GPa) | the potential against DFT | 45.01 × (1/1.05 − 1) | −2.14 |

A value's bar is the root of the sum of the squares of its changes, and at least one in the last place that is printed.

### The polymorph's values

| At 300 K | Value | Error bar | The bar covers |
| --- | --- | --- | --- |
| Volume expansion, first order (10⁻⁶/K) | 116.3 | ±13.5 | supercell, mesh and strain; the potential against DFT |
| Grüneisen parameter, αBV/Cv | 2.10 | ±0.23 | supercell, mesh and strain; the potential against DFT |
| Cp (J/(K mol of atoms)) | 18.85 | ±0.37 | supercell, mesh and strain; the expansion's bar |
| Vibrational entropy (J/(K mol of atoms)) | 24.64 | ±0.63 | supercell, mesh and strain; the potential against DFT |
| Static bulk modulus (GPa) | 45.0 | ±2.1 | supercell, mesh and strain; the potential against DFT |
| Cp (J/(g K)) | 0.557 | ±0.011 | supercell, mesh and strain; the expansion's bar |
| Debye temperature of the hot limit, from the mean square frequency (K) | 1039 | not calculated | nothing |

The linear expansion of S26 at 300 K, to first order and in 10⁻⁶/K, is:

| Run | Along a | Along b | Along c | Least principal value | Middle | Greatest |
| --- | --- | --- | --- | --- | --- | --- |
| Main | 36.5 | 33.1 | 24.4 | 17.0 | 22.8 | 76.5 |
| Repeated with other settings | 38.8 | 39.4 | 17.1 | 16.1 | 17.4 | 95.0 |

As a test, six supercells were drawn from the harmonic phonons' own distribution of displacements, with zero-point motion. This is the rms force that the harmonic constants miss in them, as a share of the whole, at the first of 100, 300 and 600 K where it passes 40%. A large share need not shift an element's mean frequency much.

| T (K) | All atoms of S26 | B | F | Ag | Pb |
| --- | --- | --- | --- | --- | --- |
| 300 | 41% | 29% | 46% | 79% | 69% |

No bar covers anharmonicity beyond the quasi-harmonic level or the functional's error. The test against DFT enters only as overall ratios of the forces in a fixed cell, and strains nothing, so the potential's error can be far over these bars, most of all in the bulk modulus. For S26 the route over volume gave too little to compare with, so the expansion's bar lacks the two theories' difference, which may be its largest part. With the force constants interpolated between the supercell's own wave vectors, S26 has imaginary modes down to 0.69i THz, which are left out of any sum that meets them. At q = (0, 0, 1/2) in the conventional cell's reciprocal axes, interpolation gives 0.51i THz, and a supercell that holds that wave vector gives 0.31i THz. So the structure may distort when cold, and values that hang on the lowest modes are unsure. In S26 41% of the rms force at 300 K isn't harmonic, so its values at that temperature and above are rough. No separate long-range electric term is added to the phonons, so the splitting of longitudinal from transverse optical modes is missing at Γ and rough near it. Values above room temperature assume that the phase survives.

## Inelastic neutron scattering of polymorph S26

The phonons here are calculated in the learned interatomic potential that was used for the structure search.

A neutron that creates a phonon loses that phonon's energy, so the scattering at each momentum transfer Q maps the spectrum. For one mode of angular frequency ω and eigenvector e, the strength is |Σ b·exp(−Q·U·Q/2)·(Q·e)/√m|²·(n + 1)·ħ/(2ω). Σ runs over the primitive cell's N atoms, b is the natural element's coherent scattering length in pymatgen's table, U the atom's mean square displacement, m its mass and n the mode's occupation. The dynamical matrix is taken at Q with the atoms' positions in its phases, so e already holds the phase factor through which the atoms interfere. S(Q, E) is the sum of the strengths in an energy bin, averaged over the directions of Q, and divided by N and by the bin's width. Modes under 0.1 THz are left out.

### Polymorph S26

The phonons are the learned potential's, from a supercell of 476 atoms. In each of 40 shells of Q, 0.25 1/Å thick, 100 vectors were drawn at random. The table gives S(Q, E) in thousandths of fm² per meV and atom, averaged over ranges of Q in 1/Å. Empty rows are skipped. Below the optical modes the scattering comes from few of the vectors, and is the least sure. Warming fills the low modes, but its thermal factor also weakens every one-phonon line, so the warm spectrum can lie under the cold one at high energies.

| Energy (meV) | 20 K, Q 0 to 2 | 20 K, Q 2 to 4 | 20 K, Q 4 to 6 | 20 K, Q 6 to 8 | 20 K, Q 8 to 10 | 300 K, Q 2 to 10 |
| --- | --- | --- | --- | --- | --- | --- |
| 0.0 to 2.6 | 4.0 | 48.1 | 119.3 | 221.0 | 322.2 | 517.5 |
| 2.6 to 5.2 | 6.1 | 46.1 | 125.6 | 202.0 | 316.1 | 328.7 |
| 5.2 to 7.9 | 8.7 | 65.9 | 187.4 | 283.8 | 416.2 | 334.0 |
| 7.9 to 10.5 | 7.3 | 59.2 | 165.1 | 243.5 | 371.4 | 229.6 |
| 10.5 to 13.1 | 5.9 | 56.0 | 141.6 | 221.9 | 318.3 | 168.5 |
| 13.1 to 15.7 | 5.2 | 47.4 | 120.7 | 198.4 | 292.7 | 133.0 |
| 15.7 to 18.3 | 6.1 | 45.1 | 110.6 | 185.2 | 279.2 | 116.3 |
| 18.3 to 20.9 | 6.5 | 33.7 | 90.7 | 152.6 | 228.5 | 86.9 |
| 20.9 to 23.6 | 4.8 | 18.6 | 50.4 | 80.7 | 126.4 | 46.8 |
| 23.6 to 26.2 | 1.4 | 5.4 | 12.7 | 23.0 | 37.6 | 13.8 |
| 39.3 to 41.9 | 0.1 | 1.6 | 4.3 | 5.6 | 6.9 | 1.7 |
| 41.9 to 44.5 | 1.5 | 8.3 | 21.8 | 36.8 | 46.0 | 11.2 |
| 44.5 to 47.1 | 2.6 | 12.7 | 35.6 | 59.4 | 81.4 | 19.9 |
| 47.1 to 49.7 | 1.4 | 5.6 | 16.8 | 26.7 | 36.0 | 8.2 |
| 60.2 to 62.8 | 0.0 | 0.2 | 0.5 | 0.9 | 1.5 | 0.3 |
| 62.8 to 65.4 | 2.4 | 12.1 | 59.7 | 81.9 | 124.4 | 28.6 |
| 65.4 to 68.0 | 1.3 | 5.8 | 28.6 | 37.9 | 58.2 | 13.8 |
| 68.0 to 70.7 | 0.5 | 2.2 | 10.9 | 13.9 | 20.9 | 4.7 |
| 94.2 to 96.8 | 1.0 | 2.3 | 8.7 | 15.5 | 17.9 | 4.3 |
| 96.8 to 99.4 | 1.5 | 2.8 | 11.8 | 18.4 | 23.8 | 6.0 |
| 117.8 to 120.4 | 0.3 | 3.1 | 4.9 | 12.0 | 13.8 | 4.7 |
| 120.4 to 123.0 | 0.3 | 3.0 | 4.5 | 11.3 | 14.2 | 3.7 |
| 123.0 to 125.6 | 0.1 | 1.5 | 2.2 | 4.9 | 6.6 | 1.6 |
| 125.6 to 128.2 | 0.0 | 0.2 | 0.2 | 0.4 | 0.6 | 0.1 |
| 128.2 to 130.9 | 0.3 | 3.8 | 5.1 | 13.1 | 16.7 | 4.6 |
| 130.9 to 133.5 | 0.4 | 5.4 | 7.6 | 17.4 | 23.2 | 6.4 |
| 133.5 to 136.1 | 0.4 | 5.4 | 7.4 | 18.9 | 22.6 | 6.5 |
| 136.1 to 138.7 | 0.2 | 2.6 | 3.6 | 9.2 | 12.4 | 3.3 |
| 138.7 to 141.3 | 0.1 | 1.8 | 2.3 | 6.3 | 7.8 | 2.2 |
| 141.3 to 143.9 | 0.2 | 2.7 | 4.0 | 8.6 | 12.6 | 3.4 |
| 143.9 to 146.6 | 0.1 | 0.9 | 1.4 | 3.0 | 4.9 | 1.3 |
| 146.6 to 149.2 | 0.1 | 1.4 | 1.8 | 4.8 | 5.7 | 1.7 |
| 149.2 to 151.8 | 0.1 | 0.8 | 1.1 | 2.3 | 4.4 | 1.0 |
| 151.8 to 154.4 | 0.0 | 0.4 | 0.6 | 1.5 | 2.1 | 0.6 |

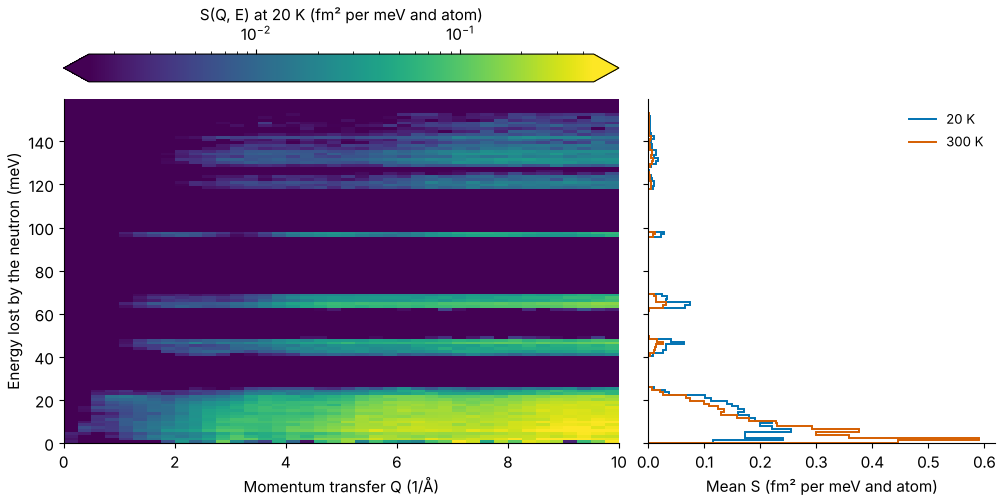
The coherent one-phonon scattering by a powder of S26 at 20 K (left, on a logarithmic scale), and its mean over Q from 2 to 10 1/Å at two temperatures (right). The speckle comes from sampling 100 vectors in each shell of Q.

These are the peaks of the mean spectrum at 20 K. A peak is a bin, 1.31 meV wide, that stands over three combined standard errors above the dip between it and any higher one. The search starts after the first bin that lies wholly above 0.1 THz, and at most the ten highest are listed.

| Energy (meV) | THz | S (fm² per meV and atom) | Standard error of S over ten batches of directions |
| --- | --- | --- | --- |
| 5.9 | 1.42 | 0.2554 | ±0.0050 |
| 9.8 | 2.37 | 0.2211 | ±0.0031 |
| 46.5 | 11.23 | 0.0633 | ±0.0014 |
| 64.8 | 15.66 | 0.0741 | ±0.0010 |
| 97.5 | 23.57 | 0.0284 | ±0.0004 |
| 121.0 | 29.27 | 0.0104 | ±0.0005 |
| 131.5 | 31.80 | 0.0164 | ±0.0003 |
| 134.1 | 32.43 | 0.0141 | ±0.0003 |
| 142.0 | 34.33 | 0.0100 | ±0.0005 |
| 147.2 | 35.60 | 0.0037 | ±0.0002 |

### Limits

As a test, six supercells were drawn from the harmonic phonons' own distribution of displacements, with zero-point motion. This is the rms force that the harmonic constants miss in them, as a share of the whole, at the first of 100, 300 and 600 K where it passes 40%. A large share need not shift an element's mean frequency much.

| T (K) | All atoms of S26 | B | F | Ag | Pb |
| --- | --- | --- | --- | --- | --- |
| 300 | 41% | 29% | 46% | 79% | 69% |

The bars cover the sampling alone. Incoherent scattering, absorption, scattering by several phonons and the modes' widths are left out, as is which Q and E an instrument can reach. With the force constants interpolated between the supercell's own wave vectors, S26 has imaginary modes down to 0.69i THz, which are left out of any sum that meets them. At q = (0, 0, 1/2) in the conventional cell's reciprocal axes, interpolation gives 0.51i THz, and a supercell that holds that wave vector gives 0.31i THz. So the structure may distort when cold, and values that hang on the lowest modes are unsure. In S26 41% of the rms force at 300 K isn't harmonic, so its values at that temperature and above are rough. No separate long-range electric term is added to the phonons, so the splitting of longitudinal from transverse optical modes is missing at Γ and rough near it. Neutrons are strongly absorbed by natural B, and that absorption is left out.

## Local structure and the atoms' vibrations of polymorph S26

The phonons here are calculated in the learned interatomic potential that was used for the structure search.

Total scattering and X-ray absorption fine structure see distances between atoms, blurred by vibration. Neighbours tend to move together, so the blur is less than their separate motions would give. For two atoms joined by the unit vector d, the mean square relative displacement is σ² = d·U₁·d + d·U₂·d − 2⟨(d·u₁)(d·u₂)⟩, where U is an atom's own mean square displacement and the last term is summed over all the phonons with their phases.

### Polymorph S26

The phonons are the learned potential's, from a supercell of 476 atoms and a mesh of 8×8×6 wave vectors. Distances are those of its static structure, with no thermal expansion.

#### Near contacts

Each row is a set of contacts that symmetry makes equal, in the first shell of its two elements. Two elements are listed if their shortest distance is within 1.25 times the larger of their nearest-neighbour distances. A shell ends at the widest gap in their distances that begins within 1.35 times the shortest. σ² is in Å². The last column is the share of the two atoms' separate motion at 300 K that their moving together removes.

| Pair | Length (Å) | In the primitive cell | σ² at 20 K | σ² at 100 K | σ² at 200 K | σ² at 300 K | σ² at 450 K | σ² at 600 K | Correlation |
| --- | --- | --- | --- | --- | --- | --- | --- | --- | --- |
| B–F | 1.373 | 2 | 0.0023 | 0.0023 | 0.0024 | 0.0024 | 0.0026 | 0.0029 | 93% |
| B–F | 1.374 | 2 | 0.0023 | 0.0023 | 0.0024 | 0.0024 | 0.0026 | 0.0029 | 92% |
| B–F | 1.383 | 2 | 0.0023 | 0.0024 | 0.0024 | 0.0025 | 0.0028 | 0.0031 | 93% |
| B–F | 1.383 | 2 | 0.0023 | 0.0024 | 0.0024 | 0.0025 | 0.0028 | 0.0031 | 92% |
| B–F | 1.392 | 2 | 0.0024 | 0.0024 | 0.0024 | 0.0025 | 0.0027 | 0.0031 | 93% |
| B–F | 1.392 | 2 | 0.0024 | 0.0024 | 0.0024 | 0.0025 | 0.0027 | 0.0031 | 93% |
| B–F | 1.399 | 2 | 0.0024 | 0.0025 | 0.0025 | 0.0026 | 0.0029 | 0.0032 | 93% |
| B–F | 1.399 | 2 | 0.0024 | 0.0025 | 0.0025 | 0.0026 | 0.0029 | 0.0032 | 93% |
| B–F | 1.418 | 2 | 0.0026 | 0.0027 | 0.0028 | 0.0029 | 0.0033 | 0.0038 | 94% |
| B–F | 1.418 | 2 | 0.0026 | 0.0027 | 0.0028 | 0.0029 | 0.0033 | 0.0038 | 94% |
| B–F | 1.420 | 2 | 0.0026 | 0.0027 | 0.0028 | 0.0029 | 0.0032 | 0.0037 | 89% |
| B–F | 1.420 | 2 | 0.0026 | 0.0027 | 0.0028 | 0.0029 | 0.0033 | 0.0037 | 89% |
| Ag–B | 3.048 | 2 | 0.0036 | 0.0045 | 0.0066 | 0.0090 | 0.0127 | 0.0165 | 65% |
| Ag–B | 3.103 | 2 | 0.0038 | 0.0049 | 0.0074 | 0.0101 | 0.0143 | 0.0186 | 63% |
| Ag–B | 3.851 | 2 | 0.0102 | 0.0316 | 0.0606 | 0.0899 | 0.1341 | 0.1783 | 20% |
| Ag–B | 3.852 | 2 | 0.0101 | 0.0310 | 0.0595 | 0.0882 | 0.1314 | 0.1748 | 22% |
| Ag–B | 3.872 | 2 | 0.0051 | 0.0092 | 0.0158 | 0.0227 | 0.0332 | 0.0438 | 44% |
| Ag–B | 3.873 | 2 | 0.0051 | 0.0088 | 0.0151 | 0.0216 | 0.0316 | 0.0417 | 49% |
| Ag–B | 3.874 | 2 | 0.0145 | 0.0521 | 0.1015 | 0.1512 | 0.2260 | 0.3009 | −3% |
| Ag–B | 3.875 | 2 | 0.0148 | 0.0532 | 0.1038 | 0.1547 | 0.2312 | 0.3078 | −5% |
| Ag–F | 2.493 | 2 | 0.0062 | 0.0094 | 0.0158 | 0.0227 | 0.0334 | 0.0442 | 49% |
| Ag–F | 2.493 | 2 | 0.0062 | 0.0093 | 0.0157 | 0.0225 | 0.0331 | 0.0439 | 48% |
| Ag–F | 2.509 | 2 | 0.0058 | 0.0093 | 0.0158 | 0.0227 | 0.0334 | 0.0442 | 60% |
| Ag–F | 2.509 | 2 | 0.0057 | 0.0092 | 0.0154 | 0.0222 | 0.0326 | 0.0431 | 61% |
| Ag–F | 2.550 | 2 | 0.0052 | 0.0098 | 0.0173 | 0.0251 | 0.0370 | 0.0491 | 45% |
| Ag–F | 2.550 | 2 | 0.0051 | 0.0093 | 0.0164 | 0.0238 | 0.0351 | 0.0464 | 49% |
| Ag–F | 2.703 | 2 | 0.0097 | 0.0275 | 0.0524 | 0.0777 | 0.1159 | 0.1543 | 25% |
| Ag–F | 2.704 | 2 | 0.0097 | 0.0271 | 0.0516 | 0.0766 | 0.1143 | 0.1520 | 26% |
| Ag–F | 3.075 | 2 | 0.0153 | 0.0496 | 0.0962 | 0.1434 | 0.2145 | 0.2857 | −8% |
| Ag–F | 3.076 | 2 | 0.0158 | 0.0524 | 0.1019 | 0.1519 | 0.2272 | 0.3026 | −11% |
| Pb–F | 2.568 | 2 | 0.0044 | 0.0072 | 0.0122 | 0.0175 | 0.0257 | 0.0339 | 53% |
| Pb–F | 2.568 | 2 | 0.0044 | 0.0074 | 0.0125 | 0.0179 | 0.0263 | 0.0348 | 52% |
| Pb–F | 2.689 | 2 | 0.0053 | 0.0118 | 0.0217 | 0.0318 | 0.0471 | 0.0625 | 23% |
| Pb–F | 2.689 | 2 | 0.0052 | 0.0116 | 0.0212 | 0.0310 | 0.0460 | 0.0610 | 26% |
| Pb–F | 2.710 | 2 | 0.0055 | 0.0133 | 0.0246 | 0.0362 | 0.0538 | 0.0714 | 20% |
| Pb–F | 2.710 | 2 | 0.0055 | 0.0133 | 0.0247 | 0.0363 | 0.0540 | 0.0717 | 16% |
| Pb–F | 2.754 | 2 | 0.0075 | 0.0153 | 0.0279 | 0.0410 | 0.0609 | 0.0808 | 19% |
| Pb–F | 2.754 | 2 | 0.0075 | 0.0151 | 0.0275 | 0.0403 | 0.0599 | 0.0795 | 17% |
| Pb–F | 2.813 | 2 | 0.0091 | 0.0209 | 0.0389 | 0.0574 | 0.0856 | 0.1138 | 10% |
| Pb–F | 2.814 | 2 | 0.0091 | 0.0208 | 0.0389 | 0.0574 | 0.0855 | 0.1137 | 7% |
| Pb–F | 2.834 | 2 | 0.0100 | 0.0276 | 0.0526 | 0.0781 | 0.1166 | 0.1552 | −7% |
| Pb–F | 2.835 | 2 | 0.0101 | 0.0283 | 0.0541 | 0.0804 | 0.1200 | 0.1597 | −9% |

Where a shell is narrow, a measurement sees its thermal σ² and the static variance of its lengths added together. By kind, and split at any gap of over 0.2 Å, these are:

| Pair | Contacts in the primitive cell | Mean length (Å) | Static variance (Å²) | Thermal σ² at 20 K (Å²) | At 300 K | Range of lengths (Å) | Range of σ² at 300 K |
| --- | --- | --- | --- | --- | --- | --- | --- |
| B–F | 24 | 1.398 | 0.0003 | 0.0024 | 0.0027 | 1.373 to 1.420 | 0.0024 to 0.0029 |
| Ag–B from 3.05 Å | 4 | 3.075 | 0.0008 | 0.0037 | 0.0095 | 3.048 to 3.103 | 0.0090 to 0.0101 |
| Ag–B from 3.85 Å | 12 | 3.866 | 0.0001 | 0.0100 | 0.0881 | 3.851 to 3.875 | 0.0216 to 0.1547 |
| Ag–F from 2.49 Å | 16 | 2.564 | 0.0069 | 0.0067 | 0.0367 | 2.493 to 2.704 | 0.0222 to 0.0777 |
| Ag–F from 3.08 Å | 4 | 3.075 | 0.0000 | 0.0155 | 0.1477 | 3.075 to 3.076 | 0.1434 to 0.1519 |
| Pb–F | 24 | 2.728 | 0.0078 | 0.0070 | 0.0438 | 2.568 to 2.835 | 0.0175 to 0.0804 |

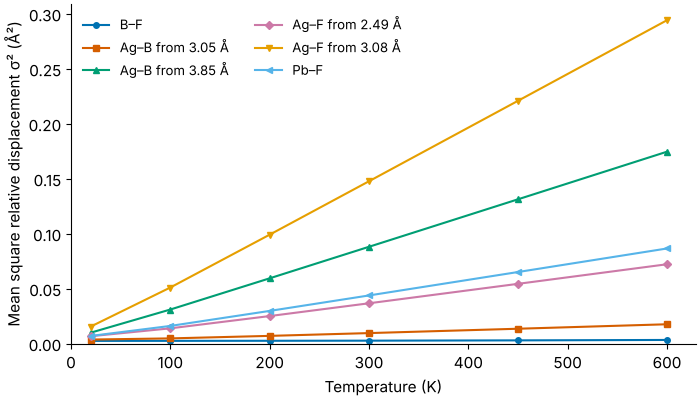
The mean σ² of each kind of near contact in S26. A stiff bond has a small value that rises slowly.

#### Pair distribution

Every pair within 13.5 Å adds a Gaussian of variance σ² at its distance. With ρᵢⱼ(r) the pairs of two elements per Å and per atom, each counted from both of its atoms, ρ the atoms per Å³ and w an element's weight, G(r) = Σ wᵢ·wⱼ·ρᵢⱼ(r)/(⟨w⟩²·r) − 4πr·ρ. Here ρ = 1/11.664. For X-rays w is taken as the atomic number, and for neutrons it is the natural element's scattering length in pymatgen's table. At 300 K, in 1/Å²:

| r (Å) | X-rays | neutrons |
| --- | --- | --- |
| 1.20 | −1.29 | −1.29 |
| 1.30 | −1.08 | −0.01 |
| 1.40 | 0.01 | 5.02 |
| 1.50 | −1.38 | −0.58 |
| 1.60 | −1.72 | −1.72 |
| 1.70 | −1.83 | −1.83 |
| 1.80 | −1.94 | −1.94 |
| 1.90 | −2.04 | −2.04 |
| 2.00 | −2.12 | −2.14 |
| 2.10 | −2.10 | −2.09 |
| 2.20 | −0.97 | 0.38 |
| 2.30 | 0.72 | 3.28 |
| 2.40 | 0.41 | −0.15 |
| 2.50 | 1.59 | −0.01 |
| 2.60 | 2.42 | 0.95 |
| 2.70 | 2.18 | 1.43 |
| 2.80 | 1.32 | 1.33 |
| 2.90 | 0.33 | 0.86 |
| 3.00 | −0.49 | 0.33 |
| 3.10 | −1.16 | −0.19 |
| 3.20 | −1.72 | −0.69 |
| 3.30 | −1.94 | −0.99 |
| 3.40 | −1.93 | −1.19 |
| 3.50 | −1.80 | −1.24 |
| 3.60 | −1.56 | −1.05 |
| 3.70 | −1.16 | −0.65 |
| 3.80 | −0.65 | −0.19 |
| 3.90 | −0.11 | 0.17 |
| 4.00 | 0.42 | 0.36 |
| 4.10 | 0.82 | 0.39 |
| 4.20 | 1.14 | 0.45 |
| 4.30 | 1.40 | 0.74 |
| 4.40 | 1.43 | 1.11 |
| 4.50 | 1.28 | 1.33 |
| 4.60 | 1.32 | 1.42 |
| 4.70 | 1.77 | 1.46 |
| 4.80 | 2.24 | 1.37 |
| 4.90 | 2.05 | 0.97 |
| 5.00 | 1.04 | 0.23 |
| 5.10 | −0.24 | −0.49 |
| 5.20 | −1.21 | −0.90 |
| 5.30 | −1.73 | −1.03 |
| 5.40 | −2.02 | −1.08 |
| 5.50 | −2.27 | −1.17 |
| 5.60 | −2.57 | −1.26 |
| 5.70 | −2.86 | −1.31 |
| 5.80 | −3.01 | −1.34 |
| 5.90 | −2.87 | −1.34 |
| 6.00 | −2.30 | −1.24 |
| 6.10 | −1.25 | −0.89 |
| 6.20 | 0.11 | −0.27 |
| 6.30 | 1.50 | 0.46 |
| 6.40 | 2.69 | 1.10 |
| 6.50 | 3.59 | 1.58 |
| 6.60 | 4.16 | 1.88 |
| 6.70 | 4.29 | 1.93 |
| 6.80 | 3.85 | 1.63 |
| 6.90 | 2.95 | 1.06 |
| 7.00 | 1.90 | 0.48 |
| 7.10 | 1.06 | 0.12 |
| 7.20 | 0.58 | 0.01 |
| 7.30 | 0.30 | 0.03 |
| 7.40 | −0.04 | −0.01 |
| 7.50 | −0.51 | −0.16 |
| 7.60 | −0.98 | −0.38 |
| 7.70 | −1.41 | −0.61 |
| 7.80 | −1.84 | −0.86 |
| 7.90 | −2.25 | −1.10 |
| 8.00 | −2.49 | −1.26 |

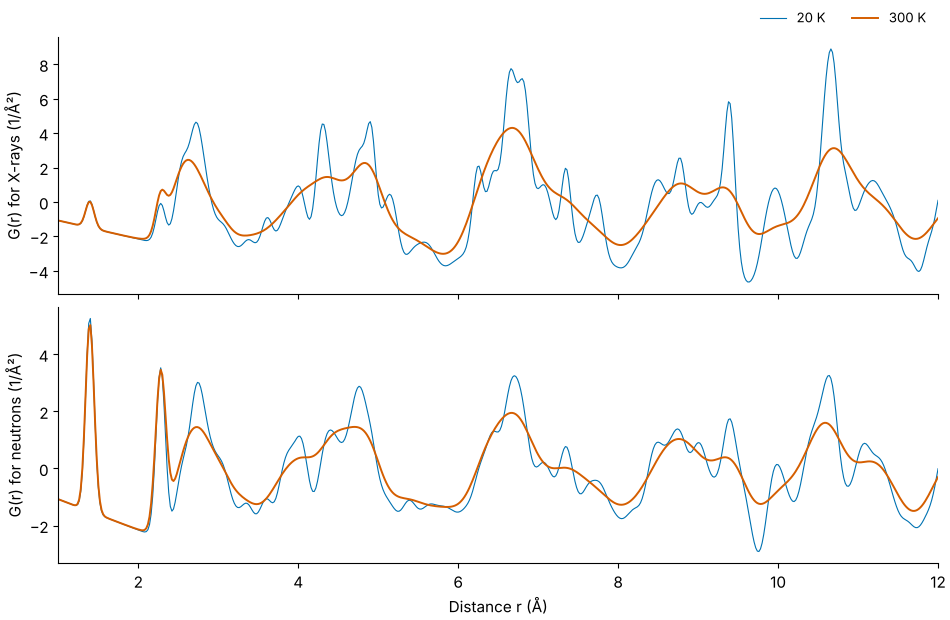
The reduced pair distribution function of S26 at 20 and 300 K, weighted for X-rays and for neutrons. The peaks' widths come from harmonic vibration alone, with no instrument's blur.

#### Kinetic energies and isotopes

An atom's kinetic energy K is half of its share of every mode's energy, and its mean force constant is its mass times its mean square angular frequency. K exceeds the classical 3kT/2 by an amount that, when hot, goes as the force constant over the mass, so among one element's sites the stiffest draws the heavy isotopes most. Modes too soft to count elsewhere are given their classical energy here. For a nominal isotope one unit heavier than the element's mean mass m, whether or not it has one, ln β = (K/kT − 3/2)/(m + 1), to first order in the mass. For the first site below at 300 K that is (90.136/25.852 − 1.5)/(10.81 + 1) = 168.22×10⁻³. Between two phases at equilibrium the difference of their 1000 ln β is the vibrational part of the fractionation, per thousand. In the heaviest elements the nucleus's size matters more.

| Element | Atoms | Nearest neighbour (Å) | K at 20 K (meV) | K at 300 K | K at 600 K | Force constant (N/m) | 1000 ln β at 300 K | At 600 K |
| --- | --- | --- | --- | --- | --- | --- | --- | --- |
| B | 2 | 1.383 | 84.992 | 90.136 | 109.408 | 603 | 168.22 | 52.16 |
| B | 2 | 1.392 | 86.120 | 91.237 | 110.229 | 620 | 171.82 | 53.51 |
| B | 2 | 1.373 | 85.650 | 90.584 | 109.763 | 611 | 169.68 | 52.74 |
| F | 2 | 1.374 | 33.828 | 52.085 | 85.166 | 244 | 25.74 | 7.36 |
| F | 2 | 1.383 | 32.640 | 51.475 | 84.776 | 230 | 24.56 | 6.98 |
| F | 2 | 1.399 | 33.102 | 51.457 | 84.701 | 227 | 24.52 | 6.91 |
| F | 2 | 1.373 | 33.828 | 52.085 | 85.166 | 244 | 25.74 | 7.36 |
| F | 2 | 1.383 | 32.640 | 51.476 | 84.776 | 230 | 24.56 | 6.98 |
| F | 2 | 1.418 | 32.498 | 50.781 | 84.236 | 210 | 23.22 | 6.46 |
| F | 2 | 1.399 | 33.102 | 51.456 | 84.701 | 227 | 24.52 | 6.91 |
| F | 2 | 1.420 | 33.768 | 51.061 | 84.367 | 214 | 23.76 | 6.59 |
| F | 2 | 1.418 | 32.497 | 50.781 | 84.236 | 210 | 23.22 | 6.46 |
| F | 2 | 1.392 | 33.460 | 51.757 | 84.903 | 234 | 25.10 | 7.11 |
| F | 2 | 1.420 | 33.767 | 51.061 | 84.367 | 214 | 23.76 | 6.59 |
| F | 2 | 1.392 | 33.460 | 51.757 | 84.903 | 234 | 25.10 | 7.11 |
| Ag | 2 | 2.493 | 7.310 | 39.391 | 77.868 | 54 | 0.22 | 0.06 |
| Pb | 2 | 2.568 | 5.758 | 39.139 | 77.744 | 63 | 0.07 | 0.02 |

### Limits

As a test, six supercells were drawn from the harmonic phonons' own distribution of displacements, with zero-point motion. This is the rms force that the harmonic constants miss in them, as a share of the whole, at the first of 100, 300 and 600 K where it passes 40%. A large share need not shift an element's mean frequency much.

| T (K) | All atoms of S26 | B | F | Ag | Pb |
| --- | --- | --- | --- | --- | --- |
| 300 | 41% | 29% | 46% | 79% | 69% |

The motion is harmonic, so the peaks are symmetric. These values have no error bar of their own. With the force constants interpolated between the supercell's own wave vectors, S26 has imaginary modes down to 0.69i THz, which are left out of any sum that meets them. At q = (0, 0, 1/2) in the conventional cell's reciprocal axes, interpolation gives 0.51i THz, and a supercell that holds that wave vector gives 0.31i THz. So the structure may distort when cold, and values that hang on the lowest modes are unsure. In S26 41% of the rms force at 300 K isn't harmonic, so its values at that temperature and above are rough. No separate long-range electric term is added to the phonons, so the splitting of longitudinal from transverse optical modes is missing at Γ and rough near it. A shell ends at the widest gap in its distances that begins within 1.35 times the shortest. For loose contacts a small change of structure can move that end far, so their counts and means can't be compared between polymorphs. The Ag–B contacts stop at 3.875 Å, and the next is at 5.497 Å. Neutrons are strongly absorbed by natural B, and that absorption is left out.

## Optical properties of AgB3PbF12 in polymorph S26

It is one ordered structure, in space group P-1.

#### Set-up

The cell has 34 atoms, and these vectors in Å, which fix the axes x, y and z and all fractional coordinates: a₁ = (6.8012, 0.0652, 0.0038); a₂ = (3.0272, 6.6867, 0.0053); a₃ = (1.5244, 3.3400, 8.6670). The ground state is that of r²SCAN+rVV10 in VASP, at 600 eV on a 4×4×3 mesh, with 256 valence electrons.

```
       N       E                     dE             d eps       ncg     rms          rms(c)
DAV:   1    -0.356015748866E+03   -0.35602E+03   -0.65147E+00 11480   0.192E+01    0.180E+00
DAV:   2    -0.356002700380E+03    0.13048E-01   -0.49033E-01 13130   0.506E+00    0.106E+00
DAV:   3    -0.355999189944E+03    0.35104E-02   -0.12571E-01 13140   0.205E+00    0.454E-01
DAV:   4    -0.355997475936E+03    0.17140E-02   -0.90470E-03 13010   0.763E-01    0.265E-01
DAV:   5    -0.355997227733E+03    0.24820E-03   -0.53368E-03 13180   0.513E-01    0.638E-02
DAV:   6    -0.355997190874E+03    0.36859E-04   -0.32868E-04 14320   0.147E-01    0.295E-02
DAV:   7    -0.355997203731E+03   -0.12857E-04   -0.10358E-04 12440   0.659E-02    0.120E-02
DAV:   8    -0.355997206049E+03   -0.23176E-05   -0.77710E-06  6500   0.345E-02
   1 F= -.35599721E+03 E0= -.35599721E+03  d E =-.803105-105
```

Its density was then held while many empty bands were found on other meshes. ε₂ is the sum of the squared dipoles of all the vertical transitions at each energy, integrated by tetrahedra, and ε₁ follows from it by the Kramers–Kronig relation. This treats electrons and holes as independent, so it has no excitons, no local fields and no transitions that need a phonon. These are the optical run's main settings.

```
ENCUT = 600
NBANDS = 250
ISMEAR = -5
SIGMA = 0.03
METAGGA = R2SCAN
LUSE_VDW = True
BPARAM = 11.95
CPARAM = 0.0093
ICHARG = 11
LOPTICS = True
OMEGAMAX = 120
NEDOS = 12001
CSHIFT = 1e-06
```

#### Convergence

On the 3×3×2 mesh VASP's real part begins with the static tensor:

```
  frequency dependent      REAL DIELECTRIC FUNCTION (independent particle, no local field effects) density-density
     E(ev)        X           Y           Z          XY          YZ          ZX
    0.000000    2.202167    2.207304    2.239492    0.006476    0.000267   -0.000406
```

On the 4×4×3 mesh VASP's real part begins with the static tensor:

```
  frequency dependent      REAL DIELECTRIC FUNCTION (independent particle, no local field effects) density-density
     E(ev)        X           Y           Z          XY          YZ          ZX
    0.000000    2.220875    2.225028    2.257262    0.007252   -0.000057   -0.000264
```

| Mesh | Distinct points | Bands | Complete to (eV) | Least direct gap (eV) | ε₁(0) along x | Along y | Along z | Mean |
| --- | --- | --- | --- | --- | --- | --- | --- | --- |
| 3×3×2 | 10 | 250 | 27.59 | 4.741 | 2.202 | 2.207 | 2.240 | 2.216 |
| 4×4×3 | 26 | 260 | 28.62 | 4.774 | 2.221 | 2.225 | 2.257 | 2.234 |

A run is complete up to its top band's lowest level, measured from the valence top. VASP rounds the number of bands up to suit its processors, so two meshes can have unlike numbers. The finer mesh is the one used from here on. As a check, the static limit was also summed directly from the dipoles at the mesh's points, as ε = 1 + (8π e²/V) Σ w r²/ΔE, where r² is the squared dipole as a mean over x, y and z, with e² = 14.400 eV Å, V = 392.32 Å³ and w each point's weight with its spins. That gives 2.234, against 2.234 from VASP. Up to 25 eV, where both runs are complete, this sum is 2.106 on the coarser mesh and 2.106 on the finer. The table shows how this sum and the oscillator strengths build up with the transitions' energy.

| Up to (eV) | ε₁(0) so far | Electrons' worth of strength |
| --- | --- | --- |
| 5 | 1.000 | 0.00 |
| 6 | 1.009 | 0.08 |
| 7 | 1.020 | 0.21 |
| 8 | 1.112 | 1.75 |
| 9 | 1.295 | 5.52 |
| 10 | 1.411 | 8.48 |
| 11 | 1.475 | 10.48 |
| 12 | 1.516 | 12.02 |
| 14 | 1.608 | 16.45 |
| 16 | 1.693 | 21.97 |
| 18 | 1.803 | 31.02 |
| 20 | 1.909 | 41.85 |
| 22 | 2.008 | 54.32 |
| 24 | 2.083 | 65.48 |
| 26 | 2.125 | 73.03 |
| 28 | 2.157 | 79.55 |
| 30 | 2.181 | 85.30 |
| all | 2.234 | 106.01 |

A complete set of bands would give about the cell's 256 electrons, so 150 are missing, all in transitions above 28.62 eV. One electron's strength at the energy ΔE adds (4π e² ħ²/mV)/ΔE² = 3.51 eV²/ΔE² to the static permittivity. So the permittivity here is too low, by at most 150 × 3.51/28.62² = 0.64, and by less as far as those transitions lie higher.

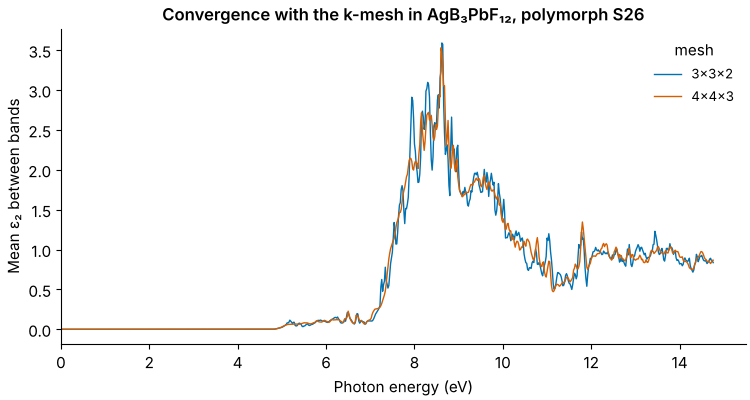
The mean ε₂ of transitions between bands on each k-mesh, as calculated, with no shift and no further smoothing.

#### The gap

The band edges were sought on the finer mesh and in a further run at the held density, at Γ and at the band edges' own points. These are VASP's levels in eV round the gap, where the edges and the least direct gap lie.

```
 k-point     2 :       0.2500    0.2500    0.0000
  band No.  band energies     occupation
    127       0.3117      2.00000
    128       0.3909      2.00000
    129       5.4005      0.00000
    130       5.9994      0.00000
 k-point     1 :       0.0000    0.0000    0.3333
  band No.  band energies     occupation
    127       0.3513      2.00000
    128       0.3739      2.00000
    129       5.1482      0.00000
    130       6.1259      0.00000
```

So r²SCAN+rVV10 has the valence top at (0.25, 0.25, 0) and the conduction bottom at (0, 0, 0.333), and its gap is 5.1482 − 0.3909 = 4.757 eV. The least direct gap is 4.774 eV, at (0, 0, 0.333).

A semilocal functional tends to make gaps too narrow, so the levels were calculated again in the hybrid HSE06. A gap needs fewer k-points than a spectrum does. It was run at 500 eV on a 2×2×2 mesh, with the band edges' own points added at no weight where the mesh lacks them. r²SCAN was run first with the same settings and no rVV10, to give the starting orbitals and a gap to compare with.

```
 k-point     9 :       0.2500    0.2500    0.0000
  band No.  band energies     occupation
    127       0.3156      2.00000
    128       0.3942      2.00000
    129       5.4583      0.00000
    130       6.0431      0.00000
 k-point     5 :       0.0000    0.0000    0.5000
  band No.  band energies     occupation
    127       0.3528      2.00000
    128       0.3766      2.00000
    129       5.1728      0.00000
    130       6.1769      0.00000
```

Its gap is 5.1728 − 0.3942 = 4.779 eV, and its least direct gap among these few points 4.796 eV. The hybrid then took these settings and cycles.

```
ENCUT = 500
NBANDS = 144
GGA = PE
LHFCALC = True
HFSCREEN = 0.20787
PRECFOCK = Fast
```

```
       N       E                     dE             d eps       ncg     rms          rms(c)
DAV:   1    -0.222641886186E+03   -0.22264E+03   -0.67653E+00  4494   0.185E+01    0.219E+00
DAV:   2    -0.222606123661E+03    0.35763E-01   -0.24695E-01  4872   0.332E+00    0.163E+00
DAV:   3    -0.222556916627E+03    0.49207E-01   -0.63715E-02  4518   0.193E+00    0.106E+00
DAV:   4    -0.222538450099E+03    0.18467E-01   -0.26433E-02  3522   0.118E+00    0.678E-01
DAV:   5    -0.222531736258E+03    0.67138E-02   -0.10017E-02  3042   0.696E-01    0.442E-01
DAV:   6    -0.222529238461E+03    0.24978E-02   -0.48232E-03  2556   0.427E-01    0.294E-01
DAV:   7    -0.222528265131E+03    0.97333E-03   -0.17005E-03  1950   0.296E-01    0.200E-01
DAV:   8    -0.222527876762E+03    0.38837E-03   -0.90019E-04  1932   0.217E-01    0.139E-01
DAV:   9    -0.222527715048E+03    0.16171E-03   -0.43584E-04  1602   0.191E-01
   1 F= -.22252772E+03 E0= -.22252772E+03  d E =-.936453E-56
```

These are its levels at every point that was run.

```
 k-point     1 :       0.0000    0.0000    0.0000
  band No.  band energies     occupation
    127      -0.8136      2.00000
    128      -0.7861      2.00000
    129       5.7939      0.00000
    130       6.4321      0.00000
 k-point     2 :       0.5000    0.0000    0.0000
  band No.  band energies     occupation
    127      -0.8311      2.00000
    128      -0.8283      2.00000
    129       6.1454      0.00000
    130       6.1555      0.00000
 k-point     3 :       0.0000    0.5000    0.0000
  band No.  band energies     occupation
    127      -0.8227      2.00000
    128      -0.7960      2.00000
    129       5.6933      0.00000
    130       5.9933      0.00000
 k-point     4 :       0.5000    0.5000    0.0000
  band No.  band energies     occupation
    127      -0.8293      2.00000
    128      -0.8278      2.00000
    129       6.1720      0.00000
    130       6.1907      0.00000
 k-point     5 :       0.0000    0.0000    0.5000
  band No.  band energies     occupation
    127      -0.8218      2.00000
    128      -0.7907      2.00000
    129       5.5904      0.00000
    130       6.4685      0.00000
 k-point     6 :       0.5000    0.0000    0.5000
  band No.  band energies     occupation
    127      -0.8312      2.00000
    128      -0.8289      2.00000
    129       6.0130      0.00000
    130       6.0191      0.00000
 k-point     7 :       0.0000    0.5000    0.5000
  band No.  band energies     occupation
    127      -0.8220      2.00000
    128      -0.7961      2.00000
    129       5.6941      0.00000
    130       5.9810      0.00000
 k-point     8 :       0.5000    0.5000    0.5000
  band No.  band energies     occupation
    127      -0.8325      2.00000
    128      -0.8238      2.00000
    129       6.1632      0.00000
    130       6.1945      0.00000
 k-point     9 :       0.2500    0.2500    0.0000
  band No.  band energies     occupation
    127      -0.8582      2.00000
    128      -0.7761      2.00000
    129       5.9090      0.00000
    130       6.3387      0.00000
 k-point    10 :       0.0000    0.0000    0.3333
  band No.  band energies     occupation
    127      -0.8195      2.00000
    128      -0.7893      2.00000
    129       5.6347      0.00000
    130       6.4591      0.00000
```

The valence top lies at (0.25, 0.25, 0) and the conduction bottom at (0, 0, 0.5), so the gap is 5.5904 − (-0.7761) = 6.367 eV. Among these points the least direct gap is 6.381 eV, at (0, 0, 0.5). At the same settings the hybrid thus changes the gap by +1.588 eV. Those settings, with no rVV10, a lower cutoff and fewer points, take the gap from r²SCAN+rVV10's 4.757 to 4.779 eV, which no error bar here covers. Against the gap of the spectrum's own bands, HSE06's lies 6.3665 − 4.7573 = 1.6092 eV higher. Moving all their empty levels up by that puts their least direct gap at 4.774 + 1.609 = 6.38 eV.

For an error bar both were run again on a 2×2×1 mesh. First r²SCAN, then HSE06:

```
 k-point     5 :       0.2500    0.2500    0.0000
  band No.  band energies     occupation
    127       0.3158      2.00000
    128       0.3944      2.00000
    129       5.4582      0.00000
    130       6.0429      0.00000
 k-point     6 :       0.0000    0.0000    0.3333
  band No.  band energies     occupation
    127       0.3549      2.00000
    128       0.3777      2.00000
    129       5.2069      0.00000
    130       6.1678      0.00000
```

```
 k-point     5 :       0.2500    0.2500    0.0000
  band No.  band energies     occupation
    127      -0.8645      2.00000
    128      -0.7821      2.00000
    129       5.9097      0.00000
    130       6.3391      0.00000
 k-point     6 :       0.0000    0.0000    0.3333
  band No.  band energies     occupation
    127      -0.8177      2.00000
    128      -0.7876      2.00000
    129       5.6324      0.00000
    130       6.4589      0.00000
```

Here the gaps are 5.2069 − 0.3944 = 4.812 eV and 5.6324 − (-0.7821) = 6.414 eV, so the hybrid's change is +1.602 eV. HSE06's gaps on the two meshes differ by |6.3665 − 6.4145| = 0.0480 eV.

Heavy atoms' orbitals make up part of the band edges, so r²SCAN was also run with spinors and spin–orbit coupling, self-consistently on a 2×2×2 mesh with the band edges' own points added. Without the coupling it gave edges that are already printed above. These are the edges with it, where each level holds one electron.

```
 k-point     1 :       0.0000    0.0000    0.0000
  band No.  band energies     occupation
    253       0.4865      1.00000
    254       0.4865      1.00000
    255       0.5478      1.00000
    256       0.5478      1.00000
    257       4.8739      0.00000
    258       4.8739      0.00000
    259       4.9857      0.00000
    260       4.9857      0.00000
 k-point     3 :       0.0000    0.5000    0.0000
  band No.  band energies     occupation
    253       0.4915      1.00000
    254       0.4915      1.00000
    255       0.5440      1.00000
    256       0.5440      1.00000
    257       4.6972      0.00000
    258       4.6972      0.00000
    259       4.7061      0.00000
    260       4.7061      0.00000
```

The gap goes from 5.1728 − 0.3942 = 4.779 eV to 4.6972 − 0.5478 = 4.149 eV, a change of -0.629 eV. Added to HSE06's gap, that gives 5.74 eV. The spectrum below leaves the coupling out.

#### Which transitions are allowed

A transition's oscillator strength along an axis is f = ΔE |r|² / (ħ²/2m), with r the dipole between its two states, read from VASP's file WAVEDER. It is added up over degenerate levels, for one spin. ħ²/2m is 3.810 eV Å². Here and below, physical constants are CODATA's. V1 is the highest filled band and C1 the lowest empty one. Here a transition counts as allowed if f reaches 0.05 along some axis, as forbidden if it stays under 0.001, and as weak in between. These are the lowest at the points of the further run, among those from at most the 11 highest filled bands to at most the 7 lowest empty ones, with r²SCAN+rVV10's own energies.

At (0, 0, 0.333):

| ΔE (eV) | From | To | r² along x, y, z (Å²) | f along x | f along y | f along z | Kind |
| --- | --- | --- | --- | --- | --- | --- | --- |
| 4.774 | V1 (Ag d 91%) | C1 (Ag s 36%, F p 22%, Pb p 18% and F s 16%) | 0.0000, 0.0000, 0.0002 | 0.0000 | 0.0001 | 0.0003 | forbidden |
| 4.797 | V2 (Ag d 87% and F p 13%) | C1 (Ag s 36%, F p 22%, Pb p 18% and F s 16%) | 0.0000, 0.0001, 0.0000 | 0.0000 | 0.0001 | 0.0000 | forbidden |
| 4.849 | V3 (Ag d 91%) | C1 (Ag s 36%, F p 22%, Pb p 18% and F s 16%) | 0.0053, 0.0010, 0.0000 | 0.0068 | 0.0013 | 0.0000 | weak |
| 4.981 | V4 (Ag d 93%) | C1 (Ag s 36%, F p 22%, Pb p 18% and F s 16%) | 0.0000, 0.0000, 0.0005 | 0.0000 | 0.0000 | 0.0006 | forbidden |
| 5.021 | V5 (Ag d 95%) | C1 (Ag s 36%, F p 22%, Pb p 18% and F s 16%) | 0.0000, 0.0009, 0.0002 | 0.0000 | 0.0012 | 0.0003 | weak |
| 5.030 | V6 (Ag d 93%) | C1 (Ag s 36%, F p 22%, Pb p 18% and F s 16%) | 0.0000, 0.0041, 0.0001 | 0.0000 | 0.0054 | 0.0001 | weak |
| 5.049 | V7 (Ag d 92%) | C1 (Ag s 36%, F p 22%, Pb p 18% and F s 16%) | 0.0000, 0.0003, 0.0000 | 0.0001 | 0.0003 | 0.0000 | forbidden |
| 5.079 | V8 (Ag d 95%) | C1 (Ag s 36%, F p 22%, Pb p 18% and F s 16%) | 0.0000, 0.0000, 0.0003 | 0.0000 | 0.0000 | 0.0005 | forbidden |
| 5.182 | V9 (Ag d 95%) | C1 (Ag s 36%, F p 22%, Pb p 18% and F s 16%) | 0.0000, 0.0000, 0.0011 | 0.0000 | 0.0000 | 0.0015 | weak |
| 5.235 | V10 (Ag d 94%) | C1 (Ag s 36%, F p 22%, Pb p 18% and F s 16%) | 0.0000, 0.0000, 0.0000 | 0.0000 | 0.0000 | 0.0001 | forbidden |
| 5.752 | V1 (Ag d 91%) | C2 (Pb p 74% and F p 18%) | 0.0000, 0.0000, 0.0000 | 0.0001 | 0.0000 | 0.0000 | forbidden |
| 5.775 | V2 (Ag d 87% and F p 13%) | C2 (Pb p 74% and F p 18%) | 0.0000, 0.0000, 0.0001 | 0.0000 | 0.0000 | 0.0001 | forbidden |

At (0.25, 0.25, 0):

| ΔE (eV) | From | To | r² along x, y, z (Å²) | f along x | f along y | f along z | Kind |
| --- | --- | --- | --- | --- | --- | --- | --- |
| 5.010 | V1 (Ag d 90%) | C1 (Ag s 40%, F p 25%, F s 15% and Pb p 12%) | 0.0000, 0.0000, 0.0020 | 0.0000 | 0.0000 | 0.0026 | weak |
| 5.089 | V2 (Ag d 89% and F p 10%) | C1 (Ag s 40%, F p 25%, F s 15% and Pb p 12%) | 0.0023, 0.0002, 0.0011 | 0.0031 | 0.0003 | 0.0015 | weak |
| 5.098 | V3 (Ag d 91%) | C1 (Ag s 40%, F p 25%, F s 15% and Pb p 12%) | 0.0080, 0.0004, 0.0004 | 0.0107 | 0.0005 | 0.0006 | weak |
| 5.202 | V4 (Ag d 92%) | C1 (Ag s 40%, F p 25%, F s 15% and Pb p 12%) | 0.0031, 0.0081, 0.0001 | 0.0043 | 0.0110 | 0.0001 | weak |
| 5.275 | V5 (Ag d 94%) | C1 (Ag s 40%, F p 25%, F s 15% and Pb p 12%) | 0.0000, 0.0000, 0.0007 | 0.0001 | 0.0000 | 0.0010 | weak |
| 5.294 | V6 (Ag d 93%) | C1 (Ag s 40%, F p 25%, F s 15% and Pb p 12%) | 0.0028, 0.0031, 0.0001 | 0.0039 | 0.0044 | 0.0001 | weak |
| 5.323 | V7 (Ag d 93%) | C1 (Ag s 40%, F p 25%, F s 15% and Pb p 12%) | 0.0002, 0.0001, 0.0000 | 0.0003 | 0.0001 | 0.0000 | forbidden |
| 5.325 | V8 (Ag d 93%) | C1 (Ag s 40%, F p 25%, F s 15% and Pb p 12%) | 0.0019, 0.0005, 0.0005 | 0.0027 | 0.0007 | 0.0007 | weak |
| 5.415 | V9 (Ag d 95%) | C1 (Ag s 40%, F p 25%, F s 15% and Pb p 12%) | 0.0000, 0.0000, 0.0001 | 0.0000 | 0.0000 | 0.0002 | forbidden |
| 5.466 | V10 (Ag d 95%) | C1 (Ag s 40%, F p 25%, F s 15% and Pb p 12%) | 0.0052, 0.0007, 0.0000 | 0.0074 | 0.0010 | 0.0000 | weak |
| 5.608 | V1 (Ag d 90%) | C2 (Pb p 71% and F p 17%) | 0.0002, 0.0013, 0.0000 | 0.0003 | 0.0019 | 0.0001 | weak |
| 5.688 | V2 (Ag d 89% and F p 10%) | C2 (Pb p 71% and F p 17%) | 0.0000, 0.0008, 0.0001 | 0.0000 | 0.0012 | 0.0001 | weak |

At Γ:

| ΔE (eV) | From | To | r² along x, y, z (Å²) | f along x | f along y | f along z | Kind |
| --- | --- | --- | --- | --- | --- | --- | --- |
| 4.883 | V1 (Ag d 91%) | C1 (Ag s 46%, F p 26% and F s 16%) | 0.0000, 0.0000, 0.0001 | 0.0000 | 0.0000 | 0.0001 | forbidden |
| 4.903 | V2 (Ag d 87% and F p 13%) | C1 (Ag s 46%, F p 26% and F s 16%) | 0.0000, 0.0000, 0.0000 | 0.0000 | 0.0000 | 0.0000 | forbidden |
| 4.961 | V3 (Ag d 92%) | C1 (Ag s 46%, F p 26% and F s 16%) | 0.0048, 0.0006, 0.0000 | 0.0062 | 0.0008 | 0.0000 | weak |
| 5.095 | V4 (Ag d 93%) | C1 (Ag s 46%, F p 26% and F s 16%) | 0.0000, 0.0000, 0.0000 | 0.0000 | 0.0000 | 0.0000 | forbidden |
| 5.133 | V5 (Ag d 95%) | C1 (Ag s 46%, F p 26% and F s 16%) | 0.0000, 0.0002, 0.0007 | 0.0000 | 0.0003 | 0.0009 | forbidden |
| 5.147 | V6 (Ag d 93%) | C1 (Ag s 46%, F p 26% and F s 16%) | 0.0000, 0.0032, 0.0000 | 0.0000 | 0.0043 | 0.0001 | weak |
| 5.154 | V7 (Ag d 92%) | C1 (Ag s 46%, F p 26% and F s 16%) | 0.0000, 0.0000, 0.0000 | 0.0000 | 0.0000 | 0.0000 | forbidden |
| 5.191 | V8 (Ag d 95%) | C1 (Ag s 46%, F p 26% and F s 16%) | 0.0000, 0.0000, 0.0000 | 0.0000 | 0.0000 | 0.0000 | forbidden |
| 5.293 | V9 (Ag d 96%) | C1 (Ag s 46%, F p 26% and F s 16%) | 0.0000, 0.0000, 0.0000 | 0.0000 | 0.0000 | 0.0001 | forbidden |
| 5.350 | V10 (Ag d 94%) | C1 (Ag s 46%, F p 26% and F s 16%) | 0.0000, 0.0000, 0.0000 | 0.0000 | 0.0000 | 0.0000 | forbidden |
| 5.724 | V1 (Ag d 91%) | C2 (Pb p 74% and F p 18%) | 0.0002, 0.0001, 0.0000 | 0.0003 | 0.0001 | 0.0000 | forbidden |
| 5.744 | V2 (Ag d 87% and F p 13%) | C2 (Pb p 74% and F p 18%) | 0.0000, 0.0000, 0.0000 | 0.0000 | 0.0000 | 0.0000 | forbidden |

The lowest transition, at (0, 0, 0.333), goes from Ag d 91% to Ag s 36%, F p 22%, Pb p 18% and F s 16%. It is forbidden. None of the transitions listed is allowed.

#### The spectrum

These are rows of VASP's imaginary part, every 0.1 eV and then every 0.5, on the 4×4×3 mesh, from just under the gap, before any shift.

```
  frequency dependent IMAGINARY DIELECTRIC FUNCTION (independent particle, no local field effects) density-density
     E(ev)      X         Y         Z        XY        YZ        ZX
    4.500000    0.000000    0.000000    0.000000    0.000000    0.000000    0.000000
    4.600000    0.000000    0.000000    0.000000    0.000000    0.000000    0.000000
    4.700000    0.000000    0.000000    0.000000    0.000000    0.000000    0.000000
    4.800000    0.000436    0.000122    0.000674    0.000199   -0.000108   -0.000168
    4.900000    0.017140    0.002348    0.008890    0.005059   -0.000192   -0.001209
    5.000000    0.048583    0.024369    0.016139    0.013338    0.000187    0.000975
    5.100000    0.058072    0.085343    0.023451    0.012091    0.000960   -0.000416
    5.200000    0.080847    0.071554    0.035093   -0.003499    0.001016   -0.003920
    5.300000    0.099870    0.062171    0.033600   -0.007980    0.001266   -0.004954
    5.400000    0.104802    0.061288    0.021555    0.000701    0.000645    0.002940
    5.500000    0.123608    0.066452    0.054021   -0.009701   -0.003314    0.001207
    5.600000    0.082357    0.091319    0.047137    0.012550    0.000479   -0.002654
    5.700000    0.092396    0.084955    0.055622    0.002453    0.001885    0.000557
    5.800000    0.111783    0.156237    0.053391    0.028837   -0.002707   -0.006540
    5.900000    0.103828    0.104111    0.060403    0.016927    0.001714    0.008794
    6.000000    0.114487    0.121722    0.072745    0.024138   -0.003148   -0.010983
    6.100000    0.086600    0.150139    0.074810    0.022141    0.005626    0.001724
    6.200000    0.102775    0.164928    0.085362    0.023855    0.004071    0.001457
    6.300000    0.111393    0.154933    0.088208    0.034526   -0.004417   -0.008145
    6.400000    0.072652    0.083261    0.105327    0.010254   -0.002701   -0.006433
    6.500000    0.244972    0.198578    0.317595    0.131914   -0.021974    0.016188
    6.600000    0.106547    0.077352    0.065737    0.033315    0.007822    0.000821
    6.700000    0.109243    0.269224    0.088060    0.078547    0.000424   -0.003090
    6.800000    0.104723    0.109778    0.112133    0.021083    0.001553   -0.003739
    6.900000    0.055838    0.093785    0.080384    0.012012   -0.006163    0.000233
    7.000000    0.067444    0.172501    0.123354   -0.027838   -0.011359    0.001455
    7.100000    0.079877    0.480032    0.191712   -0.052680    0.006705   -0.002861
    7.200000    0.094948    0.462454    0.243363   -0.036761    0.001609    0.002053
    7.300000    0.194087    0.554087    0.435646   -0.055181   -0.007320    0.002315
    7.400000    0.302947    1.030526    0.981354   -0.144401   -0.008628    0.008825
    7.500000    0.495961    1.351267    1.392407   -0.337628   -0.046899    0.051781
    7.600000    0.707401    1.894784    1.425342   -0.418561   -0.044872    0.063574
    7.700000    1.047630    1.977957    1.483968   -0.653707   -0.009116    0.009500
    7.800000    1.809783    1.957300    1.782234   -0.781548    0.050224   -0.069813
    7.900000    2.234597    2.109846    2.105541   -0.658873    0.057823   -0.067627
    8.000000    1.629095    2.249508    2.348880   -0.126064    0.110018   -0.003530
    8.100000    1.998011    2.105061    2.666862   -0.162025   -0.130722   -0.016857
    8.200000    1.689407    2.488382    2.928728   -0.559230    0.005327    0.012291
    8.300000    2.606625    2.159102    3.308325    0.060237    0.063670    0.129580
    8.400000    2.312940    2.204010    3.189818   -0.132100   -0.048350    0.070374
    8.500000    2.443668    2.168251    2.864464   -0.235665    0.099947    0.004487
    8.600000    4.178269    3.674127    2.812680    1.861704    0.025347    0.042835
    8.700000    3.102430    2.978639    1.770584    1.258476    0.074439   -0.080349
    8.800000    2.198480    2.220841    1.951762    0.922441   -0.027360   -0.092757
    8.900000    2.414682    2.044672    1.722219    0.657151    0.010616   -0.027603
    9.000000    1.838161    1.947303    1.687162    0.489196   -0.013590    0.024464
    9.100000    1.608007    1.644975    1.707541    0.336825   -0.033126   -0.025151
    9.200000    1.698687    1.476972    1.990645    0.373249   -0.043089    0.011984
    9.300000    1.889645    1.274178    2.300075    0.131614    0.032301    0.005331
    9.400000    1.859127    1.424055    2.396932   -0.008262    0.019335   -0.027419
    9.500000    1.846533    1.329300    2.233995   -0.103610    0.012037   -0.017458
    9.600000    1.540032    1.658701    2.316527   -0.077866    0.029524    0.020253
    9.700000    1.709466    1.866923    1.902132   -0.192191    0.061433   -0.006451
    9.800000    1.507739    2.060965    1.684026   -0.158754   -0.005159    0.001114
    9.900000    1.228346    1.675199    2.030697   -0.213520   -0.010327    0.000416
   10.000000    1.041599    1.446697    1.521518   -0.100153    0.035149   -0.044098
   10.100000    1.155210    1.361365    1.454063   -0.013231   -0.046215    0.014155
   10.200000    1.036841    0.899023    1.388742    0.027057   -0.017536    0.001951
   10.300000    0.991297    0.908652    1.393932    0.105984   -0.007722    0.038904
   10.400000    0.898529    0.849457    1.252601    0.021500   -0.001193   -0.009138
   10.500000    1.024669    0.825752    1.327851    0.094517   -0.000325    0.008590
   10.600000    0.964675    0.824217    1.481864    0.180103   -0.011573   -0.017919
   10.700000    0.650170    0.791385    1.149960    0.118405   -0.025893   -0.027743
   10.800000    0.538743    1.533074    1.040604   -0.087669    0.001876   -0.008752
   10.900000    1.109325    0.777433    0.645776   -0.328737   -0.001126    0.010598
   11.000000    1.018954    0.663196    0.533788   -0.288168   -0.037786    0.051975
   11.100000    0.677607    0.443033    0.502576   -0.138477   -0.010135    0.007415
   11.200000    0.706090    0.354415    0.589458   -0.084113   -0.007642    0.025360
   11.300000    0.657332    0.363041    0.623423   -0.076937   -0.011091   -0.022112
   11.400000    0.763585    0.350246    0.670481   -0.047734   -0.015401    0.027634
   11.500000    0.710786    0.386548    0.751399   -0.063859    0.002326    0.024429
   11.600000    1.169076    0.541037    0.503911   -0.284493    0.024642   -0.048252
   11.700000    1.369117    0.528930    0.371055    0.294798    0.004813   -0.014277
   11.800000    2.740805    0.837362    0.517110    0.912535   -0.009892   -0.023119
   11.900000    1.219994    0.560116    0.546010    0.361927    0.013328    0.017909
   12.000000    1.235528    0.755119    0.646029    0.247049   -0.015631    0.003998
   12.100000    1.189281    0.808099    0.736353    0.113759   -0.010276    0.006167
   12.200000    1.273022    0.950498    0.673635    0.058169    0.011786    0.008447
   12.300000    1.230103    1.069882    0.772963    0.042751    0.013159   -0.009078
   12.400000    1.012335    0.996451    0.739065   -0.013170    0.017891   -0.000229
   12.500000    0.925709    1.029151    0.779035   -0.031804   -0.028324    0.017456
   12.600000    0.920069    1.026250    0.918645   -0.008520   -0.036233   -0.007572
   12.700000    0.750700    1.015976    0.861611   -0.055557    0.010705   -0.012778
   12.800000    0.743381    1.177746    0.822518   -0.122315   -0.024986   -0.001873
   12.900000    0.780636    1.269500    0.660296   -0.090085    0.025217    0.002847
   13.000000    0.771067    1.148231    0.668454   -0.100077   -0.002169    0.006354
   13.100000    0.988463    0.903838    0.889290   -0.081191    0.037498   -0.010002
   13.200000    0.852054    0.839787    0.817094   -0.098228   -0.001064   -0.001774
   13.300000    0.960699    0.817658    0.809592   -0.075478    0.009424    0.016716
   13.400000    1.022009    1.008519    0.901322   -0.109901   -0.006118   -0.004825
   13.500000    1.102668    0.948733    1.047350   -0.031692    0.004847   -0.010739
   13.600000    1.071004    1.030980    0.774544   -0.032590    0.004970   -0.014292
   13.700000    1.029930    1.117875    0.736448    0.036436   -0.005272    0.017369
   13.800000    0.960845    1.269735    0.876805   -0.043453   -0.009513   -0.018162
   13.900000    0.984094    1.033735    0.981552    0.097280   -0.031315   -0.019352
   14.000000    0.847963    0.937977    0.919849    0.080785    0.014337    0.014665
   14.100000    0.789953    0.895774    0.856653    0.023382    0.001004    0.004240
   14.200000    0.737955    0.860036    0.824022    0.034512    0.019571    0.016456
   14.300000    0.720249    0.745604    0.777356    0.017488   -0.003486    0.001019
   14.400000    0.826034    0.947881    0.935955   -0.039166   -0.003550   -0.001066
   14.500000    0.974356    0.967623    0.987355   -0.080563    0.013695   -0.006599
   14.600000    0.827385    0.925321    0.876256    0.036007   -0.000391    0.006866
   14.700000    0.840678    0.836934    0.793772    0.030158   -0.000173    0.003246
   15.000000    1.148893    0.927657    0.853890    0.096622    0.008870   -0.018115
   15.500000    1.250944    1.194599    0.992820    0.073989   -0.013964    0.019278
   16.000000    1.283535    1.286896    1.711587   -0.032966    0.009042   -0.024910
   16.500000    1.554215    1.377603    1.578897    0.055341    0.002665   -0.000206
   17.000000    1.408401    1.428813    1.773113   -0.060377   -0.001348   -0.002691
   17.500000    1.371770    1.730638    1.454472   -0.087127    0.006500   -0.007654
   18.000000    1.387113    1.633533    1.489615   -0.093329    0.008141   -0.025134
   18.500000    1.434900    1.658232    1.646660    0.009029    0.038060   -0.007402
   19.000000    1.719694    1.649135    1.493154    0.162203   -0.016454    0.017459
   19.500000    1.498589    1.615686    1.529345    0.165547    0.024086    0.019533
   20.000000    1.668026    1.391462    1.530084    0.070353   -0.032579   -0.017432
   20.500000    1.677574    1.698767    1.486694    0.009738    0.032189   -0.049520
   21.000000    1.558046    1.517306    1.541197    0.007981    0.014239   -0.002758
   21.500000    1.613957    1.699278    1.631244   -0.121440    0.003838    0.031624
   22.000000    2.028893    1.885503    1.840076    0.033625    0.019584   -0.000022
   22.500000    1.597879    1.375832    1.512154   -0.041799    0.002448    0.020716
   23.000000    1.564136    1.142337    1.379203    0.108535    0.002356    0.021597
```

Every transition under 30 eV was moved up by the 1.609 eV that brings the gap to HSE06's, with its dipole kept, and ε₁ was found again. That takes the mean static permittivity from 2.23 to 2.10, with principal values from 2.08 to 2.12.

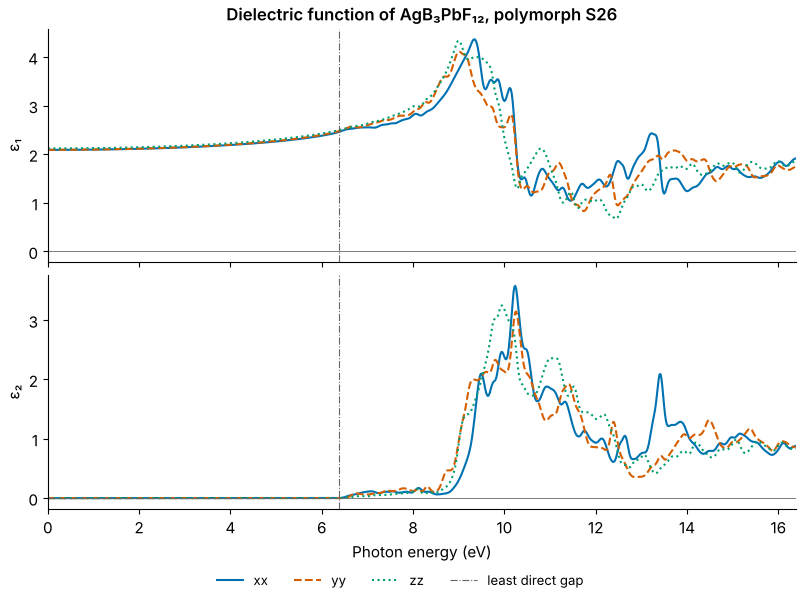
The real (top) and imaginary (bottom) diagonal parts of the dielectric tensor from independent transitions in r²SCAN+rVV10, moved up by 1.61 eV to HSE06's gap, smoothed by 0.05 eV.

The table gives the tensor that results, in the axes above, each value as a mean over 0.02 eV. The complex index is n + ik = √ε, the absorption coefficient is α = 4πk/λ, and the reflectance face on is |(√ε − 1)/(√ε + 1)|². In the table n, k and α are those of the mean of the tensor's diagonal, and R is the mean over its three principal polarisations.

| Energy (eV) | ε₁ xx | ε₁ yy | ε₁ zz | ε₁ xy | ε₁ xz | ε₁ yz | ε₂ xx | ε₂ yy | ε₂ zz | ε₂ xy | ε₂ xz | ε₂ yz | n | k | α (1/µm) | R (%) |
| --- | --- | --- | --- | --- | --- | --- | --- | --- | --- | --- | --- | --- | --- | --- | --- | --- |
| 0.0 | 2.09 | 2.09 | 2.12 | 0.01 | 0.00 | 0.00 | 0.00 | 0.00 | 0.00 | 0.00 | 0.00 | 0.00 | 1.449 | 0.000 | 0.00 | 3.4 |
| 0.5 | 2.09 | 2.09 | 2.12 | 0.01 | 0.00 | 0.00 | 0.00 | 0.00 | 0.00 | 0.00 | 0.00 | 0.00 | 1.450 | 0.000 | 0.00 | 3.4 |
| 1.0 | 2.10 | 2.10 | 2.13 | 0.01 | 0.00 | 0.00 | 0.00 | 0.00 | 0.00 | 0.00 | 0.00 | 0.00 | 1.451 | 0.000 | 0.00 | 3.4 |
| 1.5 | 2.10 | 2.10 | 2.13 | 0.01 | 0.00 | 0.00 | 0.00 | 0.00 | 0.00 | 0.00 | 0.00 | 0.00 | 1.454 | 0.000 | 0.00 | 3.4 |
| 2.0 | 2.11 | 2.12 | 2.14 | 0.01 | 0.00 | 0.00 | 0.00 | 0.00 | 0.00 | 0.00 | 0.00 | 0.00 | 1.457 | 0.000 | 0.00 | 3.5 |
| 2.5 | 2.13 | 2.13 | 2.16 | 0.01 | 0.00 | 0.00 | 0.00 | 0.00 | 0.00 | 0.00 | 0.00 | 0.00 | 1.462 | 0.000 | 0.00 | 3.5 |
| 3.0 | 2.14 | 2.15 | 2.18 | 0.01 | 0.00 | 0.00 | 0.00 | 0.00 | 0.00 | 0.00 | 0.00 | 0.00 | 1.468 | 0.000 | 0.00 | 3.6 |
| 3.5 | 2.16 | 2.17 | 2.20 | 0.01 | 0.00 | 0.00 | 0.00 | 0.00 | 0.00 | 0.00 | 0.00 | 0.00 | 1.476 | 0.000 | 0.00 | 3.7 |
| 4.0 | 2.19 | 2.20 | 2.23 | 0.01 | 0.00 | 0.00 | 0.00 | 0.00 | 0.00 | 0.00 | 0.00 | 0.00 | 1.485 | 0.000 | 0.00 | 3.8 |
| 4.5 | 2.22 | 2.23 | 2.26 | 0.01 | 0.00 | 0.00 | 0.00 | 0.00 | 0.00 | 0.00 | 0.00 | 0.00 | 1.496 | 0.000 | 0.00 | 4.0 |
| 5.0 | 2.26 | 2.27 | 2.30 | 0.01 | 0.00 | 0.00 | 0.00 | 0.00 | 0.00 | 0.00 | 0.00 | 0.00 | 1.510 | 0.000 | 0.00 | 4.1 |
| 5.4 | 2.30 | 2.32 | 2.35 | 0.01 | 0.00 | 0.00 | 0.00 | 0.00 | 0.00 | 0.00 | 0.00 | 0.00 | 1.524 | 0.000 | 0.00 | 4.3 |
| 5.5 | 2.31 | 2.33 | 2.36 | 0.01 | 0.00 | 0.00 | 0.00 | 0.00 | 0.00 | 0.00 | 0.00 | 0.00 | 1.527 | 0.000 | 0.00 | 4.4 |
| 5.6 | 2.33 | 2.34 | 2.37 | 0.01 | 0.00 | 0.00 | 0.00 | 0.00 | 0.00 | 0.00 | 0.00 | 0.00 | 1.531 | 0.000 | 0.00 | 4.4 |
| 5.7 | 2.34 | 2.35 | 2.38 | 0.01 | 0.00 | 0.00 | 0.00 | 0.00 | 0.00 | 0.00 | 0.00 | 0.00 | 1.536 | 0.000 | 0.00 | 4.5 |
| 5.8 | 2.35 | 2.37 | 2.40 | 0.01 | 0.00 | 0.00 | 0.00 | 0.00 | 0.00 | 0.00 | 0.00 | 0.00 | 1.540 | 0.000 | 0.00 | 4.5 |
| 5.9 | 2.37 | 2.38 | 2.41 | 0.01 | 0.00 | 0.00 | 0.00 | 0.00 | 0.00 | 0.00 | 0.00 | 0.00 | 1.545 | 0.000 | 0.00 | 4.6 |
| 6.0 | 2.38 | 2.40 | 2.43 | 0.01 | 0.00 | 0.00 | 0.00 | 0.00 | 0.00 | 0.00 | 0.00 | 0.00 | 1.550 | 0.000 | 0.00 | 4.7 |
| 6.1 | 2.40 | 2.42 | 2.44 | 0.01 | 0.00 | 0.00 | 0.00 | 0.00 | 0.00 | 0.00 | 0.00 | 0.00 | 1.555 | 0.000 | 0.00 | 4.7 |
| 6.2 | 2.42 | 2.44 | 2.46 | 0.01 | 0.00 | 0.00 | 0.00 | 0.00 | 0.00 | 0.00 | 0.00 | 0.00 | 1.561 | 0.000 | 0.00 | 4.8 |
| 6.3 | 2.44 | 2.46 | 2.48 | 0.01 | 0.00 | 0.00 | 0.00 | 0.00 | 0.00 | 0.00 | 0.00 | 0.00 | 1.568 | 0.000 | 0.00 | 4.9 |
| 6.4 | 2.47 | 2.48 | 2.50 | 0.01 | 0.00 | 0.00 | 0.00 | 0.00 | 0.00 | 0.00 | 0.00 | 0.00 | 1.576 | 0.000 | 0.01 | 5.0 |
| 6.5 | 2.50 | 2.51 | 2.53 | 0.01 | 0.00 | 0.00 | 0.01 | 0.00 | 0.01 | 0.00 | 0.00 | 0.00 | 1.586 | 0.003 | 0.17 | 5.1 |
| 6.6 | 2.52 | 2.57 | 2.55 | 0.01 | 0.00 | 0.00 | 0.05 | 0.02 | 0.02 | 0.01 | 0.00 | 0.00 | 1.595 | 0.009 | 0.57 | 5.3 |
| 6.7 | 2.53 | 2.57 | 2.57 | 0.00 | 0.00 | 0.00 | 0.06 | 0.08 | 0.02 | 0.01 | 0.00 | 0.00 | 1.599 | 0.017 | 1.13 | 5.3 |
| 6.8 | 2.55 | 2.55 | 2.59 | -0.01 | 0.00 | 0.00 | 0.08 | 0.07 | 0.03 | 0.00 | 0.00 | 0.00 | 1.601 | 0.019 | 1.34 | 5.3 |
| 6.9 | 2.55 | 2.57 | 2.60 | 0.01 | 0.00 | 0.00 | 0.10 | 0.06 | 0.03 | -0.01 | 0.00 | 0.00 | 1.604 | 0.020 | 1.43 | 5.4 |
| 7.0 | 2.55 | 2.60 | 2.63 | 0.01 | 0.01 | 0.00 | 0.11 | 0.06 | 0.02 | 0.00 | 0.00 | 0.00 | 1.610 | 0.020 | 1.40 | 5.5 |
| 7.1 | 2.55 | 2.63 | 2.67 | 0.01 | 0.00 | 0.00 | 0.12 | 0.06 | 0.05 | -0.01 | 0.00 | 0.00 | 1.617 | 0.025 | 1.76 | 5.6 |
| 7.2 | 2.55 | 2.65 | 2.68 | 0.02 | 0.00 | 0.00 | 0.09 | 0.09 | 0.05 | 0.01 | 0.00 | 0.00 | 1.620 | 0.024 | 1.72 | 5.6 |
| 7.3 | 2.61 | 2.68 | 2.71 | 0.01 | 0.00 | 0.00 | 0.09 | 0.08 | 0.05 | 0.00 | 0.00 | 0.00 | 1.633 | 0.023 | 1.70 | 5.8 |
| 7.4 | 2.60 | 2.72 | 2.73 | 0.03 | 0.01 | 0.00 | 0.12 | 0.14 | 0.06 | 0.02 | -0.01 | 0.00 | 1.639 | 0.032 | 2.41 | 5.9 |
| 7.5 | 2.64 | 2.70 | 2.78 | 0.01 | 0.00 | 0.00 | 0.10 | 0.11 | 0.06 | 0.02 | 0.01 | 0.00 | 1.645 | 0.027 | 2.08 | 6.0 |
| 7.6 | 2.62 | 2.74 | 2.80 | 0.00 | -0.01 | 0.00 | 0.12 | 0.12 | 0.07 | 0.03 | -0.01 | 0.00 | 1.650 | 0.032 | 2.45 | 6.0 |
| 7.7 | 2.68 | 2.81 | 2.84 | 0.00 | 0.01 | 0.00 | 0.08 | 0.14 | 0.07 | 0.02 | 0.00 | 0.00 | 1.667 | 0.030 | 2.31 | 6.3 |
| 7.8 | 2.71 | 2.79 | 2.88 | 0.00 | 0.00 | -0.01 | 0.11 | 0.16 | 0.08 | 0.02 | 0.00 | 0.01 | 1.672 | 0.035 | 2.80 | 6.3 |
| 7.9 | 2.72 | 2.80 | 2.92 | -0.01 | -0.01 | 0.00 | 0.12 | 0.16 | 0.09 | 0.03 | 0.00 | 0.00 | 1.679 | 0.035 | 2.84 | 6.4 |
| 8.0 | 2.81 | 2.88 | 3.00 | 0.01 | 0.00 | 0.00 | 0.08 | 0.09 | 0.10 | 0.01 | -0.01 | 0.00 | 1.702 | 0.026 | 2.13 | 6.8 |
| 8.1 | 2.85 | 2.94 | 3.02 | -0.01 | 0.01 | 0.00 | 0.21 | 0.17 | 0.21 | 0.11 | 0.00 | -0.01 | 1.715 | 0.057 | 4.70 | 7.0 |
| 8.2 | 2.79 | 2.98 | 3.02 | -0.08 | 0.01 | 0.01 | 0.11 | 0.08 | 0.07 | 0.04 | 0.00 | 0.01 | 1.711 | 0.026 | 2.14 | 6.9 |
| 8.3 | 2.90 | 3.08 | 3.16 | -0.05 | 0.01 | 0.00 | 0.11 | 0.32 | 0.08 | 0.08 | 0.00 | 0.00 | 1.746 | 0.049 | 4.10 | 7.4 |
| 8.4 | 2.92 | 3.10 | 3.20 | -0.10 | 0.00 | -0.01 | 0.11 | 0.11 | 0.11 | 0.02 | 0.00 | 0.00 | 1.753 | 0.031 | 2.63 | 7.5 |
| 8.5 | 3.01 | 3.29 | 3.35 | -0.12 | 0.01 | -0.01 | 0.06 | 0.09 | 0.07 | 0.01 | 0.00 | 0.00 | 1.794 | 0.020 | 1.72 | 8.1 |
| 8.6 | 3.12 | 3.51 | 3.47 | -0.13 | 0.00 | 0.00 | 0.07 | 0.17 | 0.12 | -0.03 | 0.00 | -0.01 | 1.835 | 0.033 | 2.84 | 8.7 |
| 8.7 | 3.24 | 3.60 | 3.64 | -0.12 | 0.01 | 0.00 | 0.08 | 0.47 | 0.18 | -0.05 | 0.00 | 0.01 | 1.870 | 0.065 | 5.70 | 9.2 |
| 8.8 | 3.39 | 3.60 | 3.86 | -0.15 | 0.01 | -0.02 | 0.09 | 0.47 | 0.23 | -0.03 | 0.00 | 0.01 | 1.902 | 0.069 | 6.20 | 9.7 |
| 8.9 | 3.57 | 3.92 | 4.11 | -0.18 | 0.02 | -0.01 | 0.18 | 0.52 | 0.43 | -0.06 | 0.00 | -0.01 | 1.968 | 0.096 | 8.66 | 10.7 |
| 9.0 | 3.75 | 4.18 | 4.44 | -0.31 | 0.03 | -0.03 | 0.29 | 0.97 | 0.93 | -0.13 | 0.01 | 0.00 | 2.038 | 0.179 | 16.34 | 12.0 |
| 9.1 | 3.92 | 4.02 | 4.10 | -0.28 | 0.02 | -0.02 | 0.48 | 1.33 | 1.38 | -0.33 | 0.05 | -0.05 | 2.021 | 0.264 | 24.30 | 12.2 |
| 9.2 | 4.08 | 4.06 | 3.91 | -0.21 | -0.04 | 0.02 | 0.68 | 1.82 | 1.42 | -0.42 | 0.07 | -0.05 | 2.030 | 0.322 | 30.05 | 12.7 |
| 9.3 | 4.36 | 3.53 | 3.97 | -0.09 | -0.04 | 0.07 | 1.00 | 1.98 | 1.48 | -0.64 | 0.01 | -0.03 | 2.023 | 0.368 | 34.64 | 13.0 |
| 9.4 | 4.37 | 3.28 | 3.99 | 0.11 | -0.08 | 0.06 | 1.73 | 1.97 | 1.75 | -0.76 | -0.05 | 0.04 | 2.021 | 0.449 | 42.81 | 13.5 |
| 9.5 | 3.59 | 3.25 | 4.04 | 0.63 | 0.00 | 0.01 | 2.27 | 2.09 | 2.03 | -0.71 | -0.06 | 0.06 | 1.979 | 0.539 | 51.88 | 14.2 |
| 9.6 | 3.29 | 3.10 | 3.95 | 0.64 | 0.03 | -0.02 | 1.65 | 2.19 | 2.28 | -0.16 | 0.00 | 0.10 | 1.930 | 0.528 | 51.38 | 13.1 |
| 9.7 | 3.69 | 3.02 | 3.85 | 0.29 | 0.00 | -0.06 | 1.75 | 2.01 | 2.58 | -0.16 | 0.01 | -0.09 | 1.952 | 0.541 | 53.18 | 13.4 |
| 9.8 | 3.28 | 2.72 | 2.96 | 0.68 | 0.05 | 0.08 | 1.79 | 2.47 | 3.00 | -0.57 | 0.01 | -0.02 | 1.848 | 0.655 | 65.06 | 14.2 |
| 9.9 | 3.54 | 2.54 | 2.99 | 0.89 | -0.04 | 0.00 | 2.58 | 2.18 | 3.33 | 0.02 | 0.12 | 0.08 | 1.881 | 0.717 | 71.94 | 14.9 |
| 10.0 | 2.91 | 2.49 | 2.25 | 0.52 | 0.00 | -0.02 | 2.40 | 2.22 | 3.24 | -0.02 | 0.05 | -0.04 | 1.762 | 0.743 | 75.30 | 14.1 |
| 10.1 | 3.39 | 2.77 | 1.91 | 1.12 | -0.10 | 0.06 | 2.43 | 2.16 | 3.02 | -0.25 | 0.02 | 0.07 | 1.787 | 0.709 | 72.59 | 14.7 |
| 10.2 | 3.24 | 3.09 | 1.57 | 1.67 | -0.08 | 0.05 | 3.73 | 3.07 | 2.94 | 1.29 | 0.04 | -0.02 | 1.846 | 0.880 | 90.95 | 16.9 |
| 10.3 | 1.44 | 1.31 | 1.10 | 0.08 | -0.05 | -0.02 | 3.25 | 3.24 | 1.97 | 1.39 | -0.06 | 0.09 | 1.481 | 0.953 | 99.50 | 15.3 |
| 10.4 | 1.29 | 1.10 | 1.59 | -0.31 | 0.02 | -0.04 | 2.35 | 2.33 | 1.98 | 1.01 | -0.11 | -0.02 | 1.398 | 0.793 | 83.60 | 12.4 |
| 10.5 | 1.20 | 1.34 | 1.69 | -0.50 | -0.02 | -0.05 | 2.67 | 2.13 | 1.77 | 0.80 | 0.00 | 0.02 | 1.416 | 0.772 | 82.16 | 12.4 |
| 10.6 | 1.00 | 1.17 | 1.82 | -0.46 | 0.09 | 0.02 | 1.93 | 1.95 | 1.70 | 0.50 | 0.00 | -0.02 | 1.345 | 0.692 | 74.31 | 10.8 |
| 10.7 | 1.49 | 1.27 | 1.99 | -0.38 | -0.03 | -0.07 | 1.60 | 1.67 | 1.73 | 0.35 | -0.02 | -0.03 | 1.393 | 0.598 | 64.85 | 9.0 |
| 10.8 | 1.71 | 1.20 | 2.14 | -0.42 | -0.01 | 0.04 | 1.68 | 1.50 | 1.97 | 0.34 | 0.01 | -0.06 | 1.429 | 0.600 | 65.72 | 9.3 |
| 10.9 | 1.61 | 1.47 | 2.02 | -0.55 | -0.01 | 0.07 | 1.91 | 1.28 | 2.26 | 0.16 | 0.01 | 0.01 | 1.446 | 0.627 | 69.32 | 9.7 |
| 11.0 | 1.48 | 1.66 | 1.75 | -0.44 | -0.04 | 0.00 | 1.87 | 1.41 | 2.38 | -0.01 | -0.03 | 0.02 | 1.435 | 0.658 | 73.31 | 10.0 |
| 11.1 | 1.36 | 1.62 | 1.46 | -0.33 | 0.08 | -0.01 | 1.84 | 1.37 | 2.29 | -0.10 | -0.03 | 0.01 | 1.385 | 0.661 | 74.41 | 9.6 |
| 11.2 | 1.18 | 1.88 | 1.06 | -0.27 | 0.01 | 0.02 | 1.60 | 1.64 | 2.40 | -0.07 | 0.03 | 0.02 | 1.360 | 0.692 | 78.50 | 10.5 |
| 11.3 | 1.40 | 1.58 | 0.96 | -0.18 | -0.01 | -0.01 | 1.67 | 1.89 | 1.94 | -0.21 | 0.00 | 0.06 | 1.336 | 0.687 | 78.69 | 10.1 |
| 11.4 | 1.02 | 1.41 | 1.16 | -0.13 | -0.02 | -0.03 | 1.53 | 2.02 | 1.69 | -0.15 | 0.01 | -0.01 | 1.288 | 0.678 | 78.30 | 9.6 |
| 11.5 | 1.05 | 0.94 | 1.25 | -0.07 | 0.00 | -0.02 | 1.24 | 1.73 | 1.99 | -0.20 | -0.01 | -0.01 | 1.237 | 0.668 | 77.90 | 9.2 |
| 11.6 | 1.28 | 1.02 | 0.78 | 0.10 | 0.01 | 0.02 | 1.03 | 1.45 | 1.59 | -0.12 | -0.05 | 0.02 | 1.169 | 0.580 | 68.13 | 7.6 |
| 11.7 | 1.52 | 0.85 | 1.04 | 0.12 | 0.01 | -0.02 | 1.08 | 1.36 | 1.45 | -0.04 | 0.02 | -0.04 | 1.196 | 0.542 | 64.29 | 7.0 |
| 11.8 | 1.27 | 0.85 | 1.07 | 0.10 | 0.02 | 0.00 | 1.09 | 0.97 | 1.45 | 0.04 | 0.00 | -0.01 | 1.150 | 0.510 | 60.96 | 6.0 |
| 11.9 | 1.37 | 1.14 | 1.06 | 0.02 | -0.01 | 0.01 | 0.96 | 0.84 | 1.37 | 0.09 | 0.03 | -0.01 | 1.179 | 0.449 | 54.11 | 4.9 |
| 12.0 | 1.42 | 1.21 | 1.05 | -0.04 | 0.02 | -0.02 | 0.90 | 0.85 | 1.24 | 0.04 | -0.02 | 0.01 | 1.185 | 0.421 | 51.16 | 4.5 |
| 12.1 | 1.50 | 1.27 | 1.02 | 0.01 | 0.00 | 0.03 | 1.02 | 0.85 | 1.37 | 0.09 | 0.01 | -0.01 | 1.210 | 0.446 | 54.75 | 5.0 |
| 12.2 | 1.32 | 1.32 | 0.90 | -0.09 | -0.03 | -0.04 | 0.98 | 0.83 | 1.49 | 0.18 | -0.01 | 0.00 | 1.182 | 0.465 | 57.48 | 5.4 |
| 12.3 | 1.39 | 1.62 | 0.75 | -0.26 | -0.01 | 0.02 | 0.67 | 0.78 | 1.17 | 0.13 | -0.02 | -0.02 | 1.179 | 0.371 | 46.26 | 4.5 |
| 12.4 | 1.63 | 1.11 | 0.67 | -0.24 | 0.03 | -0.02 | 0.56 | 1.62 | 1.11 | -0.09 | -0.02 | 0.01 | 1.166 | 0.472 | 59.34 | 6.2 |
| 12.5 | 2.01 | 0.95 | 0.70 | -0.27 | 0.02 | -0.01 | 0.98 | 0.78 | 0.67 | -0.25 | 0.01 | 0.00 | 1.159 | 0.349 | 44.28 | 4.1 |
| 12.6 | 1.91 | 1.10 | 1.01 | -0.05 | 0.01 | -0.02 | 0.90 | 0.65 | 0.53 | -0.25 | 0.02 | -0.02 | 1.192 | 0.290 | 36.98 | 2.7 |
| 12.7 | 1.22 | 1.13 | 1.07 | 0.18 | 0.02 | 0.00 | 0.84 | 0.47 | 0.53 | -0.17 | 0.01 | -0.01 | 1.104 | 0.278 | 35.73 | 2.1 |
| 12.8 | 1.74 | 1.35 | 1.38 | 0.12 | 0.01 | 0.00 | 0.69 | 0.36 | 0.56 | -0.08 | 0.02 | 0.00 | 1.240 | 0.215 | 27.88 | 2.1 |
| 12.9 | 1.91 | 1.52 | 1.31 | 0.09 | -0.01 | 0.00 | 0.65 | 0.36 | 0.63 | -0.07 | -0.02 | -0.01 | 1.275 | 0.213 | 27.91 | 2.4 |
| 13.0 | 2.00 | 1.64 | 1.42 | 0.15 | 0.04 | 0.00 | 0.76 | 0.35 | 0.66 | -0.06 | 0.02 | -0.01 | 1.317 | 0.224 | 29.58 | 2.9 |
| 13.1 | 2.10 | 1.79 | 1.23 | 0.11 | -0.05 | 0.03 | 0.73 | 0.38 | 0.76 | -0.06 | 0.03 | 0.00 | 1.328 | 0.236 | 31.29 | 3.3 |
| 13.2 | 2.53 | 1.90 | 1.29 | 0.24 | -0.03 | 0.01 | 1.07 | 0.52 | 0.50 | -0.26 | -0.04 | 0.02 | 1.403 | 0.249 | 33.31 | 4.0 |
| 13.3 | 2.33 | 1.90 | 1.45 | 0.63 | 0.00 | -0.01 | 1.37 | 0.53 | 0.37 | 0.25 | -0.02 | 0.01 | 1.402 | 0.271 | 36.49 | 4.1 |
| 13.4 | 2.08 | 2.01 | 1.65 | 0.33 | 0.01 | -0.01 | 2.58 | 0.78 | 0.50 | 0.84 | -0.02 | -0.01 | 1.453 | 0.443 | 60.19 | 6.8 |
| 13.5 | 0.98 | 1.86 | 1.67 | -0.33 | 0.03 | 0.01 | 1.35 | 0.59 | 0.55 | 0.42 | 0.02 | 0.01 | 1.270 | 0.326 | 44.58 | 5.0 |
| 13.6 | 1.53 | 2.07 | 1.75 | -0.27 | -0.01 | -0.02 | 1.20 | 0.73 | 0.64 | 0.25 | 0.01 | -0.01 | 1.372 | 0.312 | 43.00 | 4.6 |
| 13.7 | 1.48 | 2.09 | 1.70 | -0.21 | 0.01 | 0.01 | 1.21 | 0.80 | 0.74 | 0.10 | 0.00 | -0.01 | 1.367 | 0.335 | 46.52 | 4.7 |
| 13.8 | 1.53 | 2.04 | 1.75 | -0.23 | -0.02 | 0.01 | 1.25 | 0.95 | 0.67 | 0.07 | 0.01 | 0.01 | 1.377 | 0.348 | 48.64 | 4.9 |
| 13.9 | 1.34 | 2.01 | 1.71 | -0.18 | 0.00 | -0.01 | 1.28 | 1.07 | 0.81 | 0.05 | -0.01 | 0.01 | 1.356 | 0.389 | 54.80 | 5.2 |
| 14.0 | 1.19 | 1.81 | 1.66 | -0.23 | 0.02 | 0.00 | 1.06 | 1.02 | 0.76 | 0.01 | 0.00 | 0.01 | 1.299 | 0.364 | 51.65 | 4.4 |
| 14.1 | 1.32 | 1.95 | 1.86 | -0.18 | 0.00 | -0.04 | 0.94 | 1.01 | 0.75 | -0.02 | 0.02 | -0.02 | 1.349 | 0.334 | 47.68 | 4.4 |
| 14.2 | 1.32 | 1.81 | 1.62 | -0.10 | -0.01 | 0.00 | 0.91 | 1.06 | 0.96 | -0.03 | -0.01 | -0.02 | 1.312 | 0.372 | 53.53 | 4.4 |
| 14.3 | 1.43 | 1.87 | 1.54 | -0.16 | 0.01 | 0.01 | 0.76 | 1.04 | 0.89 | -0.05 | -0.02 | 0.01 | 1.315 | 0.342 | 49.57 | 4.0 |
| 14.4 | 1.59 | 1.95 | 1.61 | -0.12 | 0.00 | 0.01 | 0.73 | 1.14 | 0.79 | -0.11 | 0.00 | -0.02 | 1.351 | 0.329 | 48.00 | 4.1 |
| 14.5 | 1.60 | 1.62 | 1.65 | -0.08 | 0.00 | 0.02 | 0.79 | 1.30 | 0.66 | -0.09 | 0.00 | 0.02 | 1.320 | 0.347 | 50.99 | 4.2 |
| 14.6 | 1.70 | 1.46 | 1.77 | -0.08 | -0.01 | 0.00 | 0.77 | 1.17 | 0.67 | -0.10 | 0.01 | 0.00 | 1.323 | 0.329 | 48.65 | 4.0 |
| 14.7 | 1.77 | 1.46 | 1.81 | 0.00 | -0.01 | 0.00 | 0.97 | 0.92 | 0.87 | -0.10 | -0.01 | 0.03 | 1.341 | 0.342 | 50.95 | 4.2 |
| 14.8 | 1.68 | 1.59 | 1.76 | -0.03 | 0.02 | -0.01 | 0.86 | 0.84 | 0.81 | -0.09 | 0.00 | 0.00 | 1.333 | 0.314 | 47.15 | 3.8 |
| 14.9 | 1.80 | 1.73 | 1.82 | 0.00 | -0.01 | 0.00 | 0.94 | 0.82 | 0.80 | -0.08 | 0.02 | 0.01 | 1.371 | 0.311 | 46.94 | 4.1 |
| 15.0 | 1.64 | 1.72 | 1.83 | 0.08 | -0.01 | -0.01 | 1.04 | 1.00 | 0.90 | -0.12 | 0.00 | -0.01 | 1.364 | 0.360 | 54.72 | 4.6 |
| 15.1 | 1.75 | 1.80 | 1.67 | 0.04 | 0.00 | 0.01 | 1.07 | 0.93 | 1.03 | -0.03 | -0.01 | 0.00 | 1.370 | 0.369 | 56.51 | 4.8 |
| 15.2 | 1.58 | 1.80 | 1.61 | 0.08 | 0.01 | -0.01 | 1.07 | 1.01 | 0.79 | -0.05 | -0.02 | 0.01 | 1.339 | 0.358 | 55.19 | 4.4 |
| 15.3 | 1.52 | 1.76 | 1.77 | 0.03 | 0.02 | -0.01 | 1.05 | 1.13 | 0.75 | 0.03 | 0.01 | 0.00 | 1.348 | 0.362 | 56.19 | 4.6 |
| 15.4 | 1.53 | 1.60 | 1.85 | 0.09 | -0.02 | -0.02 | 0.96 | 1.26 | 0.87 | -0.05 | -0.01 | -0.01 | 1.345 | 0.383 | 59.83 | 4.8 |
| 15.5 | 1.56 | 1.54 | 1.82 | 0.10 | 0.03 | 0.00 | 0.95 | 1.02 | 0.97 | 0.08 | -0.03 | -0.03 | 1.334 | 0.368 | 57.82 | 4.5 |
| 15.6 | 1.48 | 1.54 | 1.70 | -0.01 | 0.02 | 0.02 | 0.88 | 0.94 | 0.96 | 0.09 | 0.02 | 0.01 | 1.304 | 0.355 | 56.12 | 4.0 |
| 15.7 | 1.54 | 1.53 | 1.71 | -0.05 | 0.02 | 0.01 | 0.80 | 0.90 | 0.87 | 0.04 | 0.00 | 0.00 | 1.305 | 0.328 | 52.27 | 3.7 |
| 15.8 | 1.61 | 1.56 | 1.69 | -0.03 | 0.01 | 0.01 | 0.75 | 0.87 | 0.83 | 0.03 | 0.02 | 0.01 | 1.310 | 0.312 | 49.91 | 3.6 |
| 15.9 | 1.75 | 1.70 | 1.80 | -0.06 | -0.01 | -0.01 | 0.72 | 0.76 | 0.78 | 0.02 | 0.00 | 0.00 | 1.352 | 0.278 | 44.81 | 3.6 |
| 16.0 | 1.84 | 1.78 | 1.87 | -0.06 | 0.00 | 0.00 | 0.81 | 0.93 | 0.92 | -0.04 | 0.00 | 0.00 | 1.391 | 0.319 | 51.72 | 4.4 |
| 16.1 | 1.82 | 1.71 | 1.78 | 0.01 | 0.00 | 0.01 | 0.98 | 0.96 | 0.98 | -0.08 | -0.01 | 0.01 | 1.377 | 0.353 | 57.68 | 4.6 |
| 16.2 | 1.74 | 1.67 | 1.76 | 0.08 | 0.00 | -0.01 | 0.84 | 0.93 | 0.86 | 0.02 | 0.01 | 0.00 | 1.353 | 0.324 | 53.20 | 4.1 |
| 16.3 | 1.87 | 1.69 | 1.82 | 0.06 | 0.00 | 0.00 | 0.84 | 0.85 | 0.80 | 0.02 | 0.01 | 0.00 | 1.373 | 0.303 | 50.03 | 4.0 |
| 16.5 | 2.03 | 1.82 | 1.92 | 0.06 | 0.00 | 0.00 | 1.06 | 0.94 | 0.90 | 0.06 | 0.01 | 0.01 | 1.428 | 0.337 | 56.43 | 4.9 |
| 17.0 | 1.75 | 1.95 | 2.07 | -0.11 | 0.01 | -0.02 | 1.15 | 1.10 | 0.93 | 0.11 | 0.01 | 0.00 | 1.434 | 0.369 | 63.66 | 5.5 |
| 17.5 | 1.75 | 1.87 | 2.11 | 0.01 | 0.00 | 0.02 | 1.37 | 1.31 | 1.48 | -0.11 | 0.00 | -0.01 | 1.461 | 0.475 | 84.30 | 7.0 |
| 18.0 | 1.74 | 1.78 | 1.86 | 0.00 | -0.01 | -0.03 | 1.37 | 1.14 | 1.46 | -0.02 | 0.00 | 0.01 | 1.419 | 0.466 | 84.99 | 6.5 |
| 18.5 | 1.43 | 1.83 | 1.47 | -0.11 | 0.00 | -0.01 | 1.40 | 1.29 | 1.82 | -0.08 | -0.04 | -0.04 | 1.370 | 0.548 | 102.82 | 7.5 |
| 19.0 | 1.46 | 1.82 | 1.29 | -0.04 | -0.01 | 0.02 | 1.37 | 1.55 | 1.59 | -0.05 | -0.06 | 0.02 | 1.352 | 0.555 | 106.94 | 7.5 |
| 19.5 | 1.49 | 1.47 | 1.44 | 0.00 | -0.01 | 0.00 | 1.32 | 1.63 | 1.60 | -0.09 | -0.01 | 0.00 | 1.337 | 0.566 | 111.93 | 7.5 |
| 20.0 | 1.55 | 1.40 | 1.31 | 0.15 | -0.02 | 0.00 | 1.31 | 1.80 | 1.60 | -0.12 | -0.02 | 0.01 | 1.330 | 0.590 | 119.59 | 8.0 |
| 20.5 | 1.43 | 1.18 | 1.14 | 0.19 | 0.00 | -0.01 | 1.79 | 1.58 | 1.51 | 0.09 | 0.01 | 0.00 | 1.285 | 0.633 | 131.44 | 8.6 |
| 21.0 | 1.27 | 1.15 | 1.07 | 0.06 | 0.01 | 0.02 | 1.47 | 1.66 | 1.62 | 0.17 | -0.02 | -0.01 | 1.251 | 0.633 | 134.66 | 8.5 |
| 21.5 | 1.26 | 0.85 | 0.90 | -0.05 | -0.01 | -0.01 | 1.62 | 1.50 | 1.45 | 0.06 | 0.03 | 0.01 | 1.188 | 0.641 | 139.71 | 8.7 |
| 22.0 | 1.01 | 1.01 | 1.05 | -0.01 | -0.05 | 0.03 | 1.67 | 1.65 | 1.50 | 0.01 | -0.02 | -0.03 | 1.210 | 0.665 | 148.18 | 9.1 |
| 22.5 | 0.90 | 0.82 | 1.01 | -0.09 | 0.00 | 0.02 | 1.69 | 1.71 | 1.52 | 0.01 | 0.02 | 0.01 | 1.181 | 0.695 | 158.44 | 9.9 |
| 23.0 | 0.93 | 0.88 | 1.02 | -0.09 | 0.02 | 0.01 | 1.66 | 1.81 | 1.80 | -0.16 | 0.02 | 0.01 | 1.213 | 0.725 | 168.90 | 10.5 |
| 23.5 | 0.78 | 0.56 | 0.60 | 0.03 | 0.00 | 0.00 | 1.89 | 1.98 | 1.97 | 0.01 | 0.02 | -0.01 | 1.162 | 0.838 | 199.50 | 13.6 |
| 24.0 | 0.04 | -0.04 | 0.11 | -0.04 | 0.00 | -0.02 | 2.07 | 1.92 | 2.27 | -0.07 | 0.02 | 0.01 | 1.031 | 1.012 | 246.21 | 20.0 |
| 24.5 | 0.42 | 0.29 | 0.30 | -0.08 | 0.01 | 0.00 | 1.44 | 1.25 | 1.21 | 0.06 | 0.00 | -0.01 | 0.916 | 0.710 | 176.21 | 12.3 |
| 25.0 | 0.26 | 0.22 | 0.24 | -0.01 | -0.01 | -0.01 | 1.35 | 1.16 | 1.24 | 0.01 | 0.01 | -0.03 | 0.869 | 0.718 | 182.04 | 13.3 |

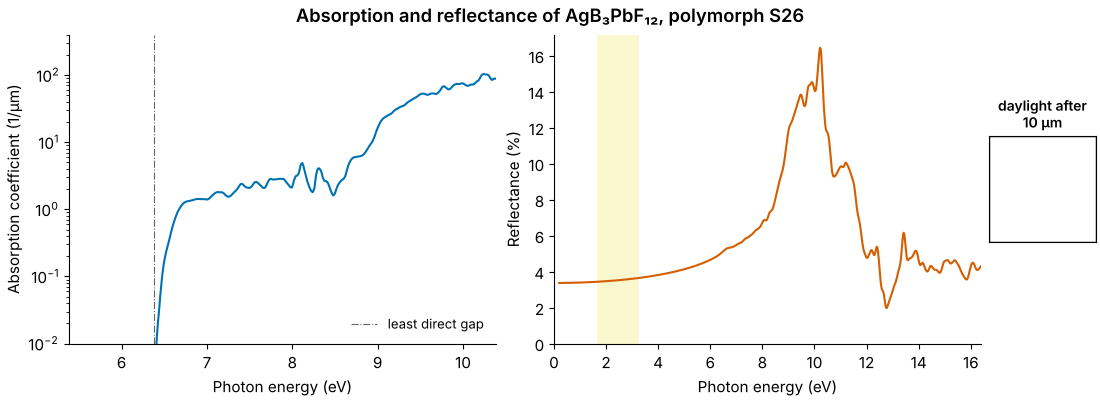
The absorption coefficient of the mean permittivity (left), and the reflectance face on as a mean over polarisations, smoothed by 0.05 eV (middle), moved up by 1.61 eV to HSE06's gap. Yellow marks the visible range. The square is the colour of daylight after 10 µm of the crystal, with no loss to reflection.

Daylight that has passed 10 µm of the crystal has the CIELAB coordinates L* 100, a* 0, b* 0, which is colourless. With no shift it has L* 100, a* 0, b* 0, which is colourless. Daylight and the eye are the CIE's standards, D65 and the observer of 1931.

These are the most prominent peaks of the mean ε₂ between bands below 16 eV, after smoothing by 0.1 eV. The shares are those of the transitions within 0.25 eV of each, by the shells on which they start and end.

| Energy (eV) | ε₂ | Largest shares |
| --- | --- | --- |
| 10.22 | 2.85 | F p → Pb p 58% and F p → F p 15% |
| 13.90 | 1.00 | F p → Pb p 26%, F p → F p 16% and F p → F s 9% |

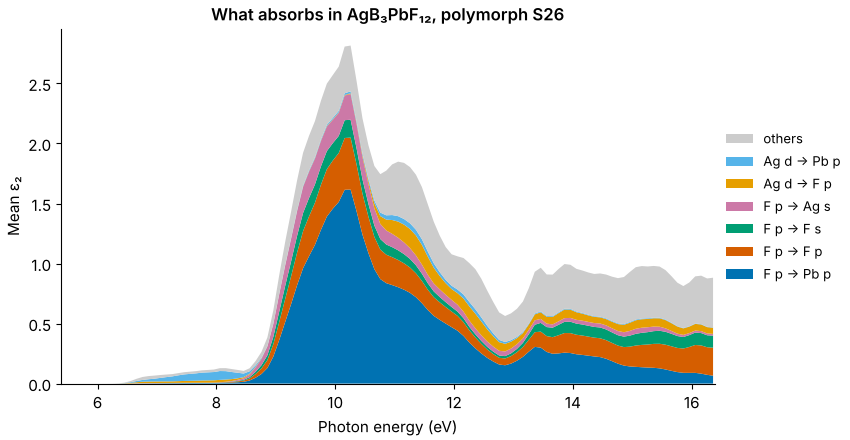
The mean ε₂, moved up by 1.61 eV to HSE06's gap, smoothed by 0.1 eV and split by the shells on which its transitions start and end. The shares are those at the coarser mesh's points, by the states' weights in the atoms' spheres.

#### Energy loss and films

A fast electron loses energy in proportion to −Im(1/ε), which peaks at a plasmon, where ε₁ passes through zero. A peak at which ε₁ stays far from zero comes from transitions between bands, and the main plasmon can lie above the range shown. Local fields, which are left out, move such peaks, and transitions above 30 eV count here only by their static part. The curve is highest near the end of its range, and isn't reliable there, since local fields can damp such a rise strongly and the calculated bands are running out.

A free-standing film of thickness d passes the share |(1 − r²) e^(iδ) / (1 − r² e^(2iδ))|² of the light, with r = (√ε − 1)/(√ε + 1) and δ = 2π √ε d/λ. The table gives it in %, for the mean permittivity.

| Wavelength (nm) | 50 nm | 200 nm | 1000 nm |
| --- | --- | --- | --- |
| 193 | 93.8 | 88.4 | 83.2 |
| 248 | 86.2 | 85.3 | 95.2 |
| 355 | 87.1 | 89.2 | 90.0 |
| 405 | 88.6 | 86.8 | 92.6 |
| 486 | 90.9 | 94.9 | 99.9 |
| 589 | 93.2 | 100.0 | 99.7 |
| 656 | 94.2 | 98.3 | 87.5 |
| 1064 | 97.5 | 87.5 | 92.4 |
| 1550 | 98.8 | 89.0 | 97.8 |
| 2500 | 99.5 | 94.0 | 96.8 |

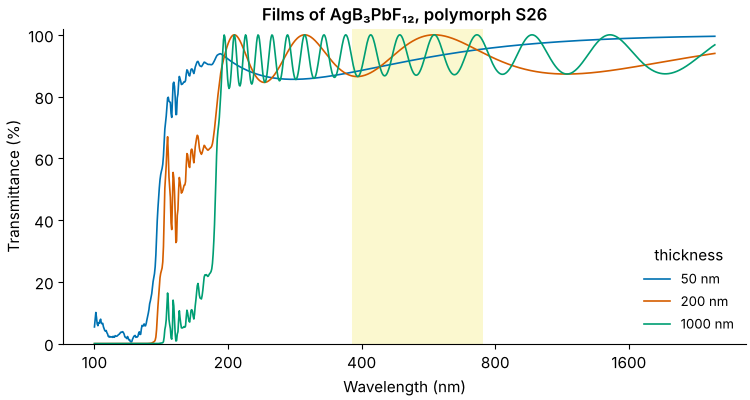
The transmittance of free-standing films of fine grains, with their interference fringes, moved up by 1.61 eV to HSE06's gap. Yellow marks the visible range.

#### Refractive index

Under the gap the principal indices are the roots of the tensor's eigenvalues, and the birefringence is the greatest less the least. The lattice's part, which lowers the index in the infrared, is left out.

| Wavelength (nm) | Least | Middle | Greatest | Mean | Birefringence |
| --- | --- | --- | --- | --- | --- |
| 248 | 1.503 | 1.509 | 1.518 | 1.510 | 0.015 |
| 355 | 1.470 | 1.474 | 1.483 | 1.476 | 0.013 |
| 405 | 1.463 | 1.468 | 1.476 | 1.469 | 0.013 |
| 486 | 1.457 | 1.462 | 1.470 | 1.463 | 0.013 |
| 589 | 1.453 | 1.457 | 1.465 | 1.458 | 0.013 |
| 656 | 1.451 | 1.455 | 1.463 | 1.457 | 0.013 |
| 1064 | 1.446 | 1.451 | 1.459 | 1.452 | 0.012 |
| 1550 | 1.445 | 1.450 | 1.457 | 1.451 | 0.012 |
| 2500 | 1.444 | 1.449 | 1.457 | 1.450 | 0.012 |
| 5000 | 1.444 | 1.448 | 1.456 | 1.450 | 0.012 |

The Abbe number is (n₅₈₉ − 1)/(n₄₈₆ − n₆₅₆) = 0.4584/0.00618 = 74. Infrared phonons and excitons, which are missing, would both lower it.

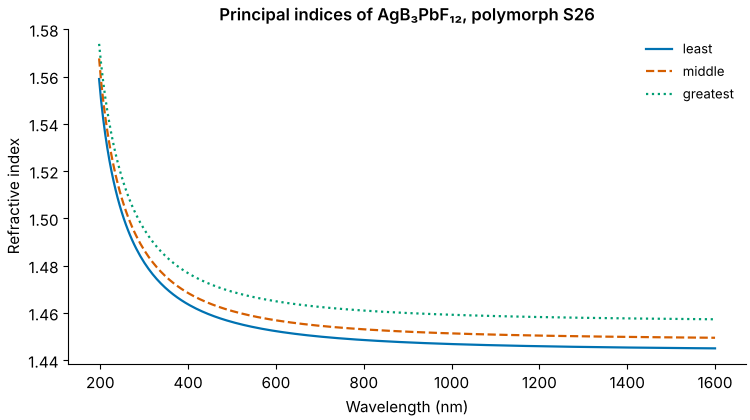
The three principal refractive indices where the crystal doesn't absorb by direct transitions, moved up by 1.61 eV to HSE06's gap. The lattice's part is left out.

Up to 4.79 eV the mean permittivity fits Sellmeier's form n² = 1.4500 + 0.6509 λ²/(λ² − 0.01327), with λ in µm, and misses by 4.6e-05 as a root mean square. From it come the group index, n − λ dn/dλ, and the dispersion of the group velocity, λ³/(2πc²) d²n/dλ². The lattice's part, which turns the dispersion negative in the infrared, is left out.

| Wavelength (nm) | Index | Group index | Dispersion (fs²/mm) |
| --- | --- | --- | --- |
| 355 | 1.476 | 1.534 | 125 |
| 405 | 1.469 | 1.512 | 101 |
| 486 | 1.463 | 1.491 | 78 |
| 589 | 1.458 | 1.477 | 61 |
| 656 | 1.457 | 1.471 | 53 |
| 1064 | 1.452 | 1.457 | 31 |
| 1550 | 1.451 | 1.453 | 21 |
| 2500 | 1.450 | 1.451 | 13 |

#### Excitons

The gap is indirect, so this is the exciton between the two band edges, and not the one that light makes directly. The band structure's run gave the edges' curvatures along x, y and z, as inverse masses in units of the free electron's: 0.194, 0.016, 0.016 for holes and 0.882, 0.278, 0.373 for electrons. Their means are 0.075 and 0.511, so the reduced mass is μ = 1/(0.075 + 0.511) = 1.706. With the electronic permittivity ε = 2.10, the hydrogen model binds an exciton by 13.606 eV × μ/ε² = 5258 meV, at a radius of 0.529 Å × ε/μ = 0.7 Å. That radius is under 8 Å, the least at which the model is trusted here, so the number only says that the exciton is tightly bound.

#### Error bars

Each value was found again from the coarser mesh's spectrum, and with the gap raised by its own error bar. Its error bar is the root of the sum of the two changes' squares. That covers the sampling of the Brillouin zone alone. The last column has each value with r²SCAN+rVV10's own gap, and so shows how much it hangs on the functional. Neither covers excitons, local fields or the lattice's motion.

|  | Finer mesh | Coarser mesh | Gap raised by its error bar | ± | With no shift |
| --- | --- | --- | --- | --- | --- |
| Mean electronic permittivity after the shift | 2.101 | 2.101 | 2.097 | 0.004 | 2.234 |
| Least principal permittivity | 2.085 | 2.085 | 2.081 | 0.003 | 2.215 |
| Greatest principal permittivity | 2.120 | 2.122 | 2.117 | 0.004 | 2.257 |
| Mean index at 589 nm | 1.4584 | 1.4586 | 1.4570 | 0.0013 | 1.5088 |
| Birefringence at 589 nm without local fields | 0.0127 | 0.0131 | 0.0126 | 0.0004 | 0.0147 |
| Abbe number | 74.1 | 74.1 | 74.8 | 0.7 | 51.3 |
| Energy at which absorption first reaches 1 per µm (eV) | 6.674 | 6.679 | 6.720 | 0.047 | 5.172 |
| Absorption 0.5 eV above the least direct gap (1/µm) | 1.43 | 1.83 | 1.44 | 0.40 | 1.08 |
| Absorption 1 eV above the least direct gap (1/µm) | 2.28 | 2.18 | 2.30 | 0.10 | 1.78 |
| Reflectance at 589 nm (%) | 3.48 | 3.48 | 3.46 | 0.02 | 4.11 |

The error bar of HSE06's gaps is the 0.0480 eV between its two meshes, and covers the mesh alone.

#### Limits

The shift rests on HSE06. Another hybrid can give another gap, which the error bars don't cover.

The exciton's radius is too small for the hydrogen model, so its binding is only a rough size.

Local fields differ between the axes, so they can change the birefringence by far more than its error bar here. A self-consistent response to a field includes them, and this spectrum doesn't.



Further known sources of error: the limited number of empty bands.

## Carrier masses of AgB3PbF12 (S26)

The bands are VASP's, in r²SCAN, with a Hubbard U where the polymorph has one.

The values are those of state S26, which stands for the polymorph.

### The bands

The cell, in Å, is the one relaxed in r²SCAN+rVV10, with 34 atoms. Tensors below are in its Cartesian frame, directions in square brackets are the nearest short multiples of its vectors, within 8°, and k-points are fractions of its reciprocal vectors.

```
    6.8012     0.0652     0.0038
    3.0272     6.6867     0.0053
    1.5244     3.3400     8.6670
```

The density was found in r²SCAN without spin–orbit coupling, in VASP, with plane waves to 500 eV on a 4×4×3 mesh. rVV10, which serves the forces, is left out.

VASP printed these iterations, with the energy, its change and the residuals:

```
       N       E                     dE             d eps       ncg     rms          rms(c)
DAV:   1    -0.364448355964E+03   -0.36445E+03   -0.59779E+00 11040   0.160E+01    0.186E+00
DAV:   2    -0.364414423979E+03    0.33932E-01   -0.40871E-01 13170   0.465E+00    0.106E+00
DAV:   3    -0.364410967436E+03    0.34565E-02   -0.12827E-01 12710   0.186E+00    0.515E-01
DAV:   4    -0.364408839679E+03    0.21278E-02   -0.12243E-02 13070   0.820E-01    0.252E-01
DAV:   5    -0.364408784985E+03    0.54694E-04   -0.31410E-03 13540   0.331E-01    0.550E-02
DAV:   6    -0.364408684809E+03    0.10018E-03   -0.28130E-04  9040   0.133E-01    0.164E-02
DAV:   7    -0.364408728151E+03   -0.43341E-04   -0.54004E-05  6300   0.646E-02    0.651E-03
DAV:   8    -0.364408733802E+03   -0.56514E-05   -0.30938E-05  5840   0.457E-02
   1 F= -.36440873E+03 E0= -.36440873E+03  d E =-.199103-148
```

Transport needs the bands' slopes within a few kT of each edge, which a uniform mesh smooths over where a valley is narrow. So the levels were found on an 8×8×6 mesh. No band bends sharply enough near an edge to need a finer spacing there. The mesh has 196 distinct k-points. 10 valence and 5 conduction bands come within 1.2 eV of the edges, and BoltzTraP2 fitted each by a Fourier series that reaches 96 Å in real space. The density, the levels and the fit took 810 s on 60 CPUs (Intel Xeon).

These are the levels in eV that VASP returned at the 160 k-points that come nearest to either edge, with the nearest first. V1 is the highest valence level and C1 the lowest conduction level.

| k | V3 | V2 | V1 | C1 | C2 | C3 |
| --- | --- | --- | --- | --- | --- | --- |
| (0, 0, 0.5) | 0.3034 | 0.3530 | 0.3767 | 5.1729 | 6.1769 | 6.3362 |
| (0.25, 0.125, 0.167) | 0.3079 | 0.3138 | 0.3952 | 5.4554 | 6.0513 | 6.2661 |
| (0.25, 0.25, 0.167) | 0.3078 | 0.3145 | 0.3952 | 5.4721 | 6.0358 | 6.2668 |
| (0.25, 0.125, 0) | 0.3066 | 0.3156 | 0.3950 | 5.4640 | 6.0456 | 6.2683 |
| (0.25, 0.25, 0) | 0.3063 | 0.3157 | 0.3943 | 5.4584 | 6.0431 | 6.2697 |
| (0.25, 0, 0) | 0.3064 | 0.3129 | 0.3941 | 5.4914 | 5.9907 | 6.1056 |
| (0.25, 0.25, 0.333) | 0.3096 | 0.3112 | 0.3940 | 5.4354 | 6.0578 | 6.2668 |
| (0.25, 0, 0.167) | 0.3079 | 0.3114 | 0.3938 | 5.4491 | 6.0128 | 6.1108 |
| (0.25, 0.125, 0.333) | 0.3098 | 0.3111 | 0.3937 | 5.3995 | 6.0770 | 6.2521 |
| (0.25, 0.375, 0.167) | 0.3072 | 0.3134 | 0.3935 | 5.4990 | 5.9457 | 6.1249 |
| (0.25, 0.125, −0.167) | 0.3060 | 0.3157 | 0.3934 | 5.4146 | 6.0646 | 6.2591 |
| (0.25, 0, −0.167) | 0.3058 | 0.3140 | 0.3932 | 5.4490 | 6.0001 | 6.1226 |
| (0.25, 0.375, 0.333) | 0.3091 | 0.3103 | 0.3931 | 5.4754 | 5.9761 | 6.1322 |
| (0.25, 0, 0.333) | 0.3086 | 0.3109 | 0.3925 | 5.3759 | 6.0361 | 6.1284 |
| (0.125, 0, 0) | 0.3027 | 0.3394 | 0.3923 | 5.3642 | 6.0799 | 6.1906 |
| (0.125, 0.125, 0.167) | 0.3034 | 0.3395 | 0.3923 | 5.3451 | 6.1158 | 6.2399 |
| (0.25, 0.25, −0.167) | 0.3051 | 0.3152 | 0.3923 | 5.4109 | 6.0702 | 6.2772 |
| (0.125, 0.125, 0) | 0.3031 | 0.3404 | 0.3922 | 5.3545 | 6.1120 | 6.2464 |
| (0.25, 0.375, 0) | 0.3047 | 0.3141 | 0.3922 | 5.4633 | 5.9983 | 6.1338 |
| (0.25, −0.125, 0) | 0.3048 | 0.3095 | 0.3922 | 5.4992 | 5.9310 | 6.0299 |
| (0.25, 0.25, 0.5) | 0.3074 | 0.3119 | 0.3920 | 5.3904 | 6.0851 | 6.2757 |
| (0.25, 0.125, 0.5) | 0.3081 | 0.3126 | 0.3919 | 5.3560 | 6.1001 | 6.2358 |
| (0.25, 0, −0.333) | 0.3062 | 0.3139 | 0.3918 | 5.3758 | 6.0234 | 6.1404 |
| (0.25, 0.125, −0.333) | 0.3064 | 0.3146 | 0.3918 | 5.3629 | 6.0924 | 6.2413 |
| (0.25, −0.125, −0.167) | 0.3046 | 0.3103 | 0.3918 | 5.4896 | 5.9053 | 6.0641 |
| (0.125, 0, 0.167) | 0.3033 | 0.3378 | 0.3917 | 5.3246 | 6.1009 | 6.1944 |
| (0.25, −0.125, 0.167) | 0.3056 | 0.3096 | 0.3917 | 5.4405 | 5.8898 | 6.1149 |
| (0.25, 0.375, 0.5) | 0.3056 | 0.3110 | 0.3914 | 5.4246 | 6.0538 | 6.1464 |
| (0.25, 0, 0.5) | 0.3073 | 0.3126 | 0.3913 | 5.3431 | 6.0400 | 6.1401 |
| (0.25, 0.5, 0.333) | 0.3072 | 0.3094 | 0.3913 | 5.5051 | 5.8502 | 6.0273 |
| (0.25, 0.5, 0.167) | 0.3049 | 0.3114 | 0.3912 | 5.5052 | 5.8557 | 6.0224 |
| (0.125, 0, −0.167) | 0.3029 | 0.3388 | 0.3911 | 5.3244 | 6.0930 | 6.1999 |
| (0.125, 0.25, 0.167) | 0.3035 | 0.3393 | 0.3910 | 5.3849 | 5.9973 | 6.1022 |
| (0.25, 0.25, −0.333) | 0.3051 | 0.3139 | 0.3910 | 5.3792 | 6.0909 | 6.2794 |
| (0.25, −0.125, −0.333) | 0.3051 | 0.3112 | 0.3910 | 5.4223 | 5.8737 | 6.1441 |
| (0.25, −0.125, 0.333) | 0.3060 | 0.3105 | 0.3909 | 5.3774 | 5.8798 | 6.1580 |
| (0.125, 0.125, 0.333) | 0.3042 | 0.3361 | 0.3908 | 5.2818 | 6.1361 | 6.2599 |
| (0.125, −0.125, 0) | 0.3027 | 0.3361 | 0.3908 | 5.3883 | 5.9767 | 6.0398 |
| (0.25, −0.125, 0.5) | 0.3057 | 0.3113 | 0.3906 | 5.3689 | 5.8754 | 6.1660 |
| (0.125, 0.125, −0.167) | 0.3035 | 0.3381 | 0.3905 | 5.2990 | 6.1286 | 6.2555 |
| (0.125, −0.125, −0.167) | 0.3024 | 0.3366 | 0.3904 | 5.3762 | 5.9606 | 6.0688 |
| (0.25, 0.375, −0.167) | 0.3022 | 0.3138 | 0.3904 | 5.4149 | 6.0789 | 6.1432 |
| (0.25, 0.5, 0.5) | 0.3040 | 0.3098 | 0.3904 | 5.4539 | 5.9200 | 6.1035 |
| (0.125, 0.25, 0) | 0.3034 | 0.3386 | 0.3903 | 5.3654 | 6.0197 | 6.1062 |
| (0.125, 0.25, 0.333) | 0.3039 | 0.3363 | 0.3902 | 5.3328 | 6.0418 | 6.1287 |
| (0.25, −0.25, 0) | 0.3003 | 0.3093 | 0.3902 | 5.4683 | 5.8739 | 6.0949 |
| (0.25, −0.25, 0.167) | 0.3022 | 0.3097 | 0.3901 | 5.4432 | 5.8024 | 6.1275 |
| (0.25, −0.25, −0.167) | 0.3003 | 0.3090 | 0.3901 | 5.4730 | 5.9085 | 6.0650 |
| (0.25, 0.5, 0) | 0.3010 | 0.3121 | 0.3900 | 5.4544 | 5.9320 | 6.0930 |
| (0.25, −0.375, 0.333) | 0.3046 | 0.3093 | 0.3900 | 5.4821 | 5.7758 | 6.0114 |
| (0.125, 0, 0.333) | 0.3044 | 0.3351 | 0.3899 | 5.2518 | 6.1398 | 6.2048 |
| (0.25, 0.375, −0.333) | 0.3022 | 0.3127 | 0.3899 | 5.3981 | 6.1170 | 6.1356 |
| (0.25, −0.25, 0.333) | 0.3041 | 0.3098 | 0.3899 | 5.4175 | 5.7861 | 6.0984 |
| (0.25, −0.25, −0.333) | 0.3025 | 0.3090 | 0.3899 | 5.4589 | 5.8169 | 6.1424 |
| (0.25, −0.375, 0.167) | 0.3019 | 0.3102 | 0.3898 | 5.4732 | 5.7976 | 6.0475 |
| (0.25, −0.25, 0.5) | 0.3043 | 0.3094 | 0.3898 | 5.4278 | 5.7823 | 6.1199 |
| (0.125, −0.125, 0.167) | 0.3033 | 0.3348 | 0.3897 | 5.3194 | 5.9806 | 6.1117 |
| (0.25, −0.375, 0.5) | 0.3034 | 0.3088 | 0.3897 | 5.4679 | 5.7997 | 6.0809 |
| (0.125, 0, −0.333) | 0.3038 | 0.3361 | 0.3893 | 5.2516 | 6.1307 | 6.2106 |
| (0.25, 0.5, −0.333) | 0.2995 | 0.3110 | 0.3891 | 5.4141 | 5.9955 | 6.1877 |
| (0.25, −0.375, 0) | 0.2983 | 0.3104 | 0.3891 | 5.4477 | 5.8738 | 6.1334 |
| (0.25, −0.375, −0.333) | 0.2993 | 0.3094 | 0.3891 | 5.4416 | 5.8859 | 6.1586 |
| (0.125, 0.125, 0.5) | 0.3050 | 0.3335 | 0.3890 | 5.2316 | 6.1492 | 6.3145 |
| (0.125, 0.125, −0.333) | 0.3046 | 0.3346 | 0.3889 | 5.2396 | 6.1453 | 6.3096 |
| (0.25, 0.5, −0.167) | 0.2983 | 0.3119 | 0.3889 | 5.4144 | 6.0030 | 6.1798 |
| (0.125, 0.25, −0.167) | 0.3039 | 0.3349 | 0.3888 | 5.2980 | 6.0927 | 6.1355 |
| (0.25, −0.375, −0.167) | 0.2969 | 0.3101 | 0.3888 | 5.4316 | 5.9487 | 6.1380 |
| (0.125, 0.25, 0.5) | 0.3046 | 0.3325 | 0.3887 | 5.2691 | 6.1192 | 6.1575 |
| (0.125, −0.125, −0.333) | 0.3030 | 0.3357 | 0.3887 | 5.2980 | 5.9739 | 6.1417 |
| (0.125, 0, 0.5) | 0.3047 | 0.3342 | 0.3886 | 5.2180 | 6.1588 | 6.2087 |
| (0.125, −0.25, −0.167) | 0.3023 | 0.3322 | 0.3885 | 5.3958 | 5.8676 | 5.9818 |
| (0.125, −0.25, 0) | 0.3026 | 0.3317 | 0.3884 | 5.3796 | 5.8453 | 6.0270 |
| (0.125, 0.375, 0.167) | 0.3035 | 0.3371 | 0.3883 | 5.4044 | 5.8628 | 5.9752 |
| (0.125, 0.375, 0.333) | 0.3036 | 0.3354 | 0.3883 | 5.3769 | 5.8625 | 6.0327 |
| (0.125, −0.125, 0.333) | 0.3041 | 0.3336 | 0.3881 | 5.2477 | 6.0105 | 6.1613 |
| (0.125, 0.25, −0.333) | 0.3048 | 0.3319 | 0.3880 | 5.2533 | 6.1559 | 6.1583 |
| (0.125, 0.375, 0) | 0.3035 | 0.3347 | 0.3877 | 5.3614 | 5.8839 | 6.0459 |
| (0.125, 0.375, 0.5) | 0.3038 | 0.3314 | 0.3876 | 5.3107 | 5.9206 | 6.1360 |
| (0.125, −0.125, 0.5) | 0.3038 | 0.3340 | 0.3876 | 5.2379 | 6.0100 | 6.1719 |
| (0.125, −0.25, −0.333) | 0.3022 | 0.3329 | 0.3875 | 5.3502 | 5.8143 | 6.0994 |
| (0.125, −0.25, 0.167) | 0.3031 | 0.3320 | 0.3872 | 5.3150 | 5.8314 | 6.1190 |
| (0.125, 0.375, −0.167) | 0.3038 | 0.3308 | 0.3870 | 5.2970 | 5.9520 | 6.1454 |
| (0.125, 0.375, −0.333) | 0.3041 | 0.3290 | 0.3868 | 5.2735 | 5.9877 | 6.1817 |
| (0.125, −0.375, −0.167) | 0.3024 | 0.3280 | 0.3867 | 5.3476 | 5.8395 | 6.0088 |
| (0.125, −0.375, −0.333) | 0.3023 | 0.3293 | 0.3864 | 5.3484 | 5.7723 | 6.0830 |
| (0.125, −0.25, 0.5) | 0.3029 | 0.3329 | 0.3864 | 5.2841 | 5.8372 | 6.1372 |
| (0.125, −0.375, 0) | 0.3027 | 0.3290 | 0.3863 | 5.3468 | 5.7668 | 6.0851 |
| (0.125, 0.5, 0.5) | 0.3029 | 0.3309 | 0.3862 | 5.3410 | 5.7678 | 6.0937 |
| (0.125, 0.5, −0.333) | 0.3030 | 0.3277 | 0.3862 | 5.3046 | 5.8492 | 6.1162 |
| (0.125, −0.25, 0.333) | 0.3034 | 0.3324 | 0.3862 | 5.2667 | 5.8575 | 6.1233 |
| (0.125, 0.5, 0.333) | 0.3031 | 0.3337 | 0.3861 | 5.3681 | 5.7613 | 5.9827 |
| (0.125, 0.5, 0) | 0.3031 | 0.3306 | 0.3860 | 5.3411 | 5.7805 | 6.0789 |
| (0.125, 0.5, 0.167) | 0.3032 | 0.3335 | 0.3860 | 5.3679 | 5.7699 | 5.9738 |
| (0.125, 0.5, −0.167) | 0.3030 | 0.3275 | 0.3860 | 5.3048 | 5.8577 | 6.1055 |
| (0.125, −0.375, 0.5) | 0.3025 | 0.3315 | 0.3857 | 5.3328 | 5.7364 | 6.0907 |
| (0.125, −0.375, 0.167) | 0.3029 | 0.3312 | 0.3856 | 5.3259 | 5.7532 | 6.0601 |
| (0.125, −0.375, 0.333) | 0.3029 | 0.3322 | 0.3853 | 5.3121 | 5.7686 | 6.0255 |
| (0.375, 0.25, 0.167) | 0.2928 | 0.3221 | 0.3801 | 5.6376 | 5.9423 | 6.3147 |
| (0, 0, 0) | 0.3023 | 0.3603 | 0.3800 | 5.3194 | 6.1426 | 6.2504 |
| (0, 0.125, 0.5) | 0.3032 | 0.3530 | 0.3762 | 5.1898 | 6.1600 | 6.1890 |
| (0.375, 0.375, 0.167) | 0.2906 | 0.3225 | 0.3795 | 5.6410 | 5.9417 | 6.2004 |
| (0, 0, 0.167) | 0.3025 | 0.3586 | 0.3792 | 5.2801 | 6.1508 | 6.2350 |
| (0.375, 0.25, 0) | 0.2917 | 0.3232 | 0.3792 | 5.6269 | 5.9493 | 6.3076 |
| (0.375, 0.125, 0.167) | 0.2913 | 0.3223 | 0.3791 | 5.6415 | 5.9390 | 6.1490 |
| (0, 0.125, 0) | 0.3024 | 0.3593 | 0.3789 | 5.3324 | 6.0574 | 6.1254 |
| (0.375, 0.125, 0) | 0.2915 | 0.3223 | 0.3789 | 5.6538 | 5.9256 | 6.1584 |
| (0.375, 0.375, 0.333) | 0.2891 | 0.3234 | 0.3789 | 5.6272 | 5.9513 | 6.2355 |
| (0.375, 0.25, 0.333) | 0.2906 | 0.3239 | 0.3788 | 5.6080 | 5.9688 | 6.2856 |
| (0, 0.125, 0.167) | 0.3023 | 0.3590 | 0.3787 | 5.3211 | 6.0551 | 6.1384 |
| (0.375, 0.5, 0.333) | 0.2858 | 0.3231 | 0.3779 | 5.6638 | 5.9367 | 6.0994 |
| (0, 0.125, −0.167) | 0.3027 | 0.3566 | 0.3777 | 5.2677 | 6.0990 | 6.1517 |
| (0.375, 0.125, 0.333) | 0.2899 | 0.3242 | 0.3777 | 5.5760 | 5.9931 | 6.1129 |
| (0.375, 0.375, 0) | 0.2875 | 0.3247 | 0.3777 | 5.6219 | 5.9567 | 6.2370 |
| (0, 0, 0.333) | 0.3031 | 0.3549 | 0.3776 | 5.2071 | 6.1681 | 6.2787 |
| (0.375, 0.5, 0.167) | 0.2853 | 0.3233 | 0.3776 | 5.6649 | 5.9382 | 6.0961 |
| (0, 0.125, 0.333) | 0.3026 | 0.3559 | 0.3774 | 5.2474 | 6.0994 | 6.1719 |
| (0.375, 0.125, −0.167) | 0.2903 | 0.3242 | 0.3774 | 5.5935 | 5.9683 | 6.1341 |
| (0.375, 0, 0) | 0.2868 | 0.3225 | 0.3772 | 5.6713 | 5.9103 | 6.0671 |
| (0.375, 0, 0.167) | 0.2869 | 0.3230 | 0.3770 | 5.6226 | 5.9087 | 6.0921 |
| (0.375, 0.25, −0.167) | 0.2886 | 0.3260 | 0.3768 | 5.5912 | 5.9845 | 6.2713 |
| (0.375, 0, −0.167) | 0.2873 | 0.3232 | 0.3766 | 5.6243 | 5.8970 | 6.1042 |
| (0, 0.25, 0.167) | 0.3023 | 0.3574 | 0.3764 | 5.3657 | 5.9084 | 5.9925 |
| (0.375, 0.375, 0.5) | 0.2849 | 0.3264 | 0.3764 | 5.6023 | 5.9859 | 6.1917 |
| (0, 0.125, −0.333) | 0.3031 | 0.3534 | 0.3763 | 5.1992 | 6.1614 | 6.1767 |
| (0.375, 0.25, 0.5) | 0.2875 | 0.3266 | 0.3763 | 5.5764 | 6.0100 | 6.2403 |
| (0.375, −0.375, 0.333) | 0.2821 | 0.3230 | 0.3763 | 5.7077 | 5.8483 | 6.0696 |
| (0.375, 0, 0.333) | 0.2871 | 0.3242 | 0.3762 | 5.5487 | 5.8846 | 6.1435 |
| (0, 0.25, 0) | 0.3024 | 0.3566 | 0.3761 | 5.3434 | 5.9099 | 6.0254 |
| (0.375, 0.5, 0.5) | 0.2818 | 0.3256 | 0.3761 | 5.6184 | 5.9767 | 6.1724 |
| (0.375, 0.125, 0.5) | 0.2886 | 0.3260 | 0.3759 | 5.5324 | 6.0348 | 6.0796 |
| (0.375, 0.125, −0.333) | 0.2889 | 0.3260 | 0.3758 | 5.5395 | 6.0145 | 6.0990 |
| (0, 0.25, 0.333) | 0.3022 | 0.3557 | 0.3757 | 5.3056 | 5.9033 | 6.0930 |
| (0.375, 0, −0.333) | 0.2876 | 0.3244 | 0.3757 | 5.5497 | 5.8773 | 6.1518 |
| (0.375, −0.375, 0.167) | 0.2795 | 0.3240 | 0.3756 | 5.6625 | 5.9254 | 6.0897 |
| (0.375, 0, 0.5) | 0.2876 | 0.3249 | 0.3755 | 5.5181 | 5.8703 | 6.1664 |
| (0.375, 0.5, 0) | 0.2806 | 0.3260 | 0.3755 | 5.6199 | 5.9806 | 6.1599 |
| (0.375, −0.375, 0.5) | 0.2799 | 0.3243 | 0.3755 | 5.6450 | 5.9495 | 6.0941 |
| (0.375, −0.25, 0.333) | 0.2811 | 0.3232 | 0.3753 | 5.6493 | 5.7792 | 6.1104 |
| (0.375, −0.125, 0.167) | 0.2812 | 0.3237 | 0.3753 | 5.6055 | 5.8473 | 6.1721 |
| (0.375, −0.125, 0.333) | 0.2835 | 0.3237 | 0.3753 | 5.5699 | 5.7883 | 6.1934 |
| (0.375, 0.25, −0.333) | 0.2866 | 0.3276 | 0.3752 | 5.5696 | 6.0219 | 6.2221 |
| (0.375, 0.375, −0.167) | 0.2833 | 0.3276 | 0.3751 | 5.5993 | 5.9988 | 6.1587 |
| (0.375, −0.25, 0.5) | 0.2808 | 0.3235 | 0.3751 | 5.6379 | 5.8050 | 6.1348 |
| (0.375, −0.125, 0) | 0.2797 | 0.3237 | 0.3751 | 5.6362 | 5.9351 | 6.1096 |
| (0.375, −0.125, 0.5) | 0.2843 | 0.3237 | 0.3751 | 5.5656 | 5.7786 | 6.1982 |
| (0, 0.25, −0.167) | 0.3026 | 0.3539 | 0.3750 | 5.2651 | 5.9407 | 6.1263 |
| (0.375, −0.125, −0.333) | 0.2829 | 0.3237 | 0.3750 | 5.5974 | 5.8189 | 6.1963 |
| (0.375, −0.125, −0.167) | 0.2806 | 0.3237 | 0.3750 | 5.6322 | 5.9061 | 6.1388 |
| (0, 0.25, 0.5) | 0.3025 | 0.3529 | 0.3747 | 5.2310 | 5.9610 | 6.1689 |
| (0.375, −0.25, 0.167) | 0.2778 | 0.3241 | 0.3746 | 5.6224 | 5.8630 | 6.1531 |
| (0, 0.25, −0.333) | 0.3028 | 0.3521 | 0.3743 | 5.2124 | 5.9917 | 6.1724 |
| (0.375, 0.375, −0.333) | 0.2821 | 0.3283 | 0.3742 | 5.5925 | 6.0459 | 6.0872 |
| (0.375, −0.25, −0.333) | 0.2776 | 0.3246 | 0.3742 | 5.6130 | 5.9137 | 6.1664 |
| (0.375, −0.375, 0) | 0.2747 | 0.3262 | 0.3738 | 5.6088 | 6.0271 | 6.1209 |
| (0, 0.375, 0.167) | 0.3022 | 0.3543 | 0.3737 | 5.3470 | 5.8111 | 5.9382 |
| (0.375, −0.375, −0.333) | 0.2755 | 0.3264 | 0.3737 | 5.6005 | 6.0210 | 6.1456 |
| (0.375, −0.25, 0) | 0.2744 | 0.3252 | 0.3737 | 5.6072 | 5.9865 | 6.1411 |
| (0.375, 0.5, −0.333) | 0.2776 | 0.3279 | 0.3736 | 5.5930 | 6.0019 | 6.1581 |
| (0.375, −0.25, −0.167) | 0.2744 | 0.3254 | 0.3735 | 5.6053 | 6.0207 | 6.1542 |
| (0, 0.375, 0.333) | 0.3018 | 0.3540 | 0.3734 | 5.3310 | 5.7645 | 6.0276 |

BoltzTraP2 returned 0.3965 eV for the valence band's top and 5.1730 eV for the conduction band's bottom. Their difference is a gap of 4.776 eV, against 4.759 eV in the run that relaxed the cell, which had rVV10 and other settings. A semilocal gap is too narrow, and a hybrid functional widens it by mixing in exact exchange. In separate runs in our DFT code, the dielectric-dependent hybrid of r²SCAN made this state's gap 4.685 eV wider than r²SCAN did, so for transport the two sides were moved that much further apart. That matters only for carriers that heat excites across it, and leaves the masses as they are.

A series can swing between its points, so 40 further k-points beside the edges were calculated and kept out of the fit:

| k | V1 calculated | V1 fitted | C1 calculated | C1 fitted |
| --- | --- | --- | --- | --- |
| (0.004, −0.009, 0.326) | 0.3777 | 0.3776 | 5.2083 | 5.2083 |
| (−0.02, −0.007, 0.352) | 0.3780 | 0.3779 | 5.2002 | 5.2001 |
| (−0.012, 0.024, 0.286) | 0.3783 | 0.3784 | 5.2330 | 5.2329 |
| (−0.051, 0.044, 0.371) | 0.3806 | 0.3802 | 5.2115 | 5.2111 |
| (0.004, −0.009, 0.493) | 0.3767 | 0.3767 | 5.1730 | 5.1730 |
| (−0.02, −0.007, −0.481) | 0.3773 | 0.3772 | 5.1746 | 5.1746 |
| (−0.012, 0.024, 0.453) | 0.3770 | 0.3771 | 5.1784 | 5.1783 |
| (−0.051, 0.044, −0.462) | 0.3800 | 0.3796 | 5.1830 | 5.1826 |
| (0.004, 0.116, 0.493) | 0.3763 | 0.3764 | 5.1888 | 5.1887 |
| (−0.02, 0.119, −0.481) | 0.3766 | 0.3765 | 5.1873 | 5.1872 |
| (−0.012, 0.149, 0.453) | 0.3763 | 0.3764 | 5.2094 | 5.2093 |
| (−0.051, 0.169, −0.462) | 0.3786 | 0.3783 | 5.2050 | 5.2047 |
| (0.004, 0.116, −0.341) | 0.3764 | 0.3764 | 5.1968 | 5.1968 |
| (−0.02, 0.119, −0.315) | 0.3771 | 0.3769 | 5.2064 | 5.2064 |
| (−0.012, 0.149, −0.38) | 0.3759 | 0.3760 | 5.1925 | 5.1924 |
| (−0.051, 0.169, −0.295) | 0.3792 | 0.3787 | 5.2221 | 5.2217 |
| (0.004, 0.241, −0.341) | 0.3746 | 0.3745 | 5.2100 | 5.2100 |
| (−0.02, 0.244, −0.315) | 0.3748 | 0.3748 | 5.2163 | 5.2165 |
| (−0.012, 0.274, −0.38) | 0.3740 | 0.3741 | 5.2166 | 5.2167 |
| (−0.051, 0.294, −0.295) | 0.3769 | 0.3765 | 5.2360 | 5.2362 |
| (0.254, −0.009, −0.007) | 0.3938 | 0.3938 | 5.4980 | 5.4977 |
| (0.23, −0.007, 0.019) | 0.3951 | 0.3949 | 5.4675 | 5.4681 |
| (0.238, 0.024, −0.047) | 0.3949 | 0.3948 | 5.4648 | 5.4655 |
| (0.199, 0.044, 0.038) | 0.3962 | 0.3961 | 5.4210 | 5.4218 |
| (0.254, −0.009, 0.159) | 0.3935 | 0.3935 | 5.4563 | 5.4559 |
| (0.23, −0.007, 0.185) | 0.3946 | 0.3944 | 5.4165 | 5.4174 |
| (0.238, 0.024, 0.12) | 0.3950 | 0.3950 | 5.4523 | 5.4531 |
| (0.199, 0.044, 0.205) | 0.3955 | 0.3955 | 5.3773 | 5.3785 |
| (0.254, 0.116, −0.007) | 0.3948 | 0.3948 | 5.4687 | 5.4689 |
| (0.23, 0.119, 0.019) | 0.3960 | 0.3958 | 5.4443 | 5.4447 |
| (0.238, 0.149, −0.047) | 0.3952 | 0.3951 | 5.4364 | 5.4365 |
| (0.199, 0.169, 0.038) | 0.3963 | 0.3962 | 5.4132 | 5.4145 |
| (0.254, 0.116, 0.159) | 0.3950 | 0.3950 | 5.4611 | 5.4612 |
| (0.23, 0.119, 0.185) | 0.3959 | 0.3958 | 5.4268 | 5.4272 |
| (0.238, 0.149, 0.12) | 0.3960 | 0.3960 | 5.4511 | 5.4511 |
| (0.199, 0.169, 0.205) | 0.3962 | 0.3963 | 5.3988 | 5.4002 |
| (0.254, 0.241, 0.159) | 0.3950 | 0.3951 | 5.4748 | 5.4744 |
| (0.23, 0.244, 0.185) | 0.3958 | 0.3958 | 5.4495 | 5.4511 |
| (0.238, 0.274, 0.12) | 0.3953 | 0.3953 | 5.4663 | 5.4672 |
| (0.199, 0.294, 0.205) | 0.3952 | 0.3953 | 5.4353 | 5.4382 |

Over all the bands, weighted by how near each level is to its edge, the root mean square miss is 0.6 meV. The series overshoots the calculated edges by 1 meV at most.

### Valleys and band edges

A valley is a minimum of a band's distance from the gap. Minima with a barrier of under 15 meV between them count as one valley, which is placed at a point of symmetry if it holds one, and its depth is that of its lowest point. These lie within 0.3 eV of their edge. Copies are those that symmetry makes, less any that are joined in that way, and more copies or bands hold more carriers at the same energy.

| Carriers | k | Depth (eV) | Copies | Bands |
| --- | --- | --- | --- | --- |
| holes | (0.2, 0.15, 0.104) | 0.000 | 2 | 1 |
| holes | (0, 0, 0) | 0.036 | 1 | 1 |
| holes | (0.5, 0.5, 0) | 0.047 | 1 | 1 |
| holes | (0, 0, 0.5) | 0.086 | 1 | 1 |
| holes | (0.5, 0.5, 0) | 0.142 | 1 | 1 |
| holes | (0, 0.5, 0.5) | 0.245 | 1 | 1 |
| holes | (0, 0, 0.5) | 0.273 | 1 | 1 |
| holes | (0, 0.5, 0) | 0.281 | 1 | 1 |
| electrons | (0, 0, 0.5) | 0.000 | 1 | 1 |

The highest valence band is 0.05 eV wide among the calculated points, and the lowest conduction band 0.66 eV.

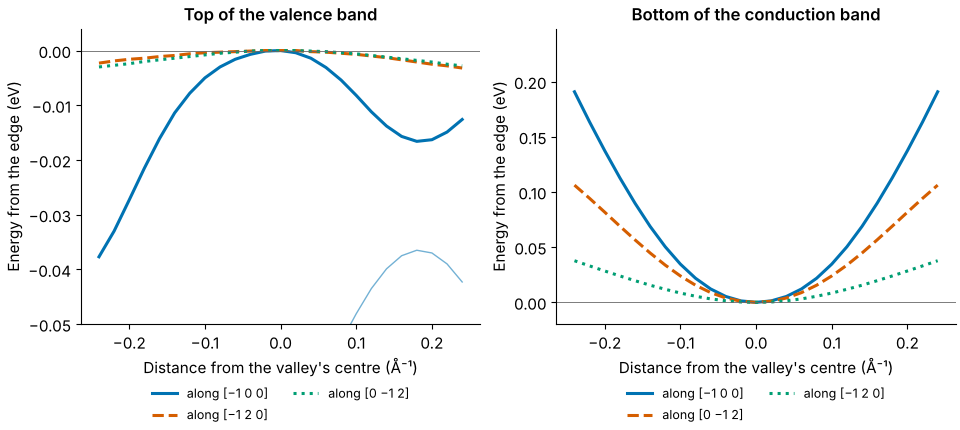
The interpolated bands of AgB3PbF12 (S26) near each edge, in r²SCAN, along the three principal axes of that side's conductivity. Thick lines are the band at the edge, and thin ones any of the next three that come into view. The two panels have their own scales.

The band at the holes' edge, in eV from that edge, through k = (0.2, 0.15, 0.104):

| Distance (Å⁻¹) | Along [−1 0 0] | Along [−1 2 0] | Along [0 −1 2] |
| --- | --- | --- | --- |
| −0.24 | −0.0377 | −0.0023 | −0.0030 |
| −0.22 | −0.0330 | −0.0019 | −0.0027 |
| −0.20 | −0.0273 | −0.0016 | −0.0024 |
| −0.18 | −0.0215 | −0.0014 | −0.0020 |
| −0.16 | −0.0161 | −0.0011 | −0.0017 |
| −0.14 | −0.0114 | −0.0009 | −0.0014 |
| −0.12 | −0.0078 | −0.0006 | −0.0011 |
| −0.10 | −0.0050 | −0.0004 | −0.0008 |
| −0.08 | −0.0030 | −0.0003 | −0.0005 |
| −0.06 | −0.0016 | −0.0002 | −0.0003 |
| −0.04 | −0.0007 | −0.0001 | −0.0001 |
| −0.02 | −0.0001 | 0.0000 | 0.0000 |
| 0.00 | 0.0000 | 0.0000 | 0.0000 |
| 0.02 | −0.0004 | 0.0000 | 0.0000 |
| 0.04 | −0.0014 | −0.0002 | −0.0001 |
| 0.06 | −0.0031 | −0.0003 | −0.0002 |
| 0.08 | −0.0054 | −0.0005 | −0.0004 |
| 0.10 | −0.0082 | −0.0007 | −0.0006 |
| 0.12 | −0.0112 | −0.0010 | −0.0009 |
| 0.14 | −0.0138 | −0.0013 | −0.0012 |
| 0.16 | −0.0157 | −0.0017 | −0.0015 |
| 0.18 | −0.0166 | −0.0021 | −0.0018 |
| 0.20 | −0.0163 | −0.0025 | −0.0021 |
| 0.22 | −0.0149 | −0.0028 | −0.0025 |
| 0.24 | −0.0126 | −0.0032 | −0.0028 |

Its rise is its mean move away from the gap at ±0.04 Å⁻¹, and a parabola has m/mₑ = 3.81 eV Å² × k² over that rise. These masses are the fitted series' at this one point, and the next section's average over all the warm carriers.

| Along | Rise (meV) | Mass (mₑ) |
| --- | --- | --- |
| [−1 0 0] | 1.05 | 5.8 |
| [−1 2 0] | 0.15 | flat |
| [0 −1 2] | 0.10 | flat |

The band at the electrons' edge, in eV from that edge, through k = (0, 0, 0.5):

| Distance (Å⁻¹) | Along [−1 0 0] | Along [0 −1 2] | Along [−1 2 0] |
| --- | --- | --- | --- |
| −0.24 | 0.1907 | 0.1061 | 0.0376 |
| −0.22 | 0.1633 | 0.0941 | 0.0329 |
| −0.20 | 0.1373 | 0.0816 | 0.0283 |
| −0.18 | 0.1127 | 0.0689 | 0.0238 |
| −0.16 | 0.0897 | 0.0565 | 0.0195 |
| −0.14 | 0.0687 | 0.0446 | 0.0154 |
| −0.12 | 0.0502 | 0.0336 | 0.0117 |
| −0.10 | 0.0345 | 0.0238 | 0.0083 |
| −0.08 | 0.0217 | 0.0154 | 0.0054 |
| −0.06 | 0.0120 | 0.0087 | 0.0030 |
| −0.04 | 0.0052 | 0.0038 | 0.0013 |
| −0.02 | 0.0012 | 0.0009 | 0.0002 |
| 0.00 | −0.0001 | −0.0001 | −0.0001 |
| 0.02 | 0.0012 | 0.0009 | 0.0002 |
| 0.04 | 0.0052 | 0.0038 | 0.0013 |
| 0.06 | 0.0120 | 0.0087 | 0.0030 |
| 0.08 | 0.0217 | 0.0154 | 0.0054 |
| 0.10 | 0.0345 | 0.0238 | 0.0083 |
| 0.12 | 0.0502 | 0.0336 | 0.0117 |
| 0.14 | 0.0687 | 0.0446 | 0.0154 |
| 0.16 | 0.0897 | 0.0565 | 0.0195 |
| 0.18 | 0.1127 | 0.0689 | 0.0238 |
| 0.20 | 0.1373 | 0.0816 | 0.0283 |
| 0.22 | 0.1633 | 0.0941 | 0.0329 |
| 0.24 | 0.1907 | 0.1061 | 0.0376 |

Its rises and masses are found in the same way.

| Along | Rise (meV) | Mass (mₑ) |
| --- | --- | --- |
| [−1 0 0] | 5.30 | 1.2 |
| [0 −1 2] | 3.90 | 1.6 |
| [−1 2 0] | 1.40 | 4.4 |

### Effective masses

The mass that counts for conduction averages over every valley and band that the carriers occupy. With one time τ between collisions, σ = ne²τ/m, so the calculated σ/τ and n give the tensor 1/m without any knowledge of τ.

For holes at 300 K, BoltzTraP2 returned these densities and conductivities, with σ/τ in 10¹⁶ S/(m s):

| Fermi level into the band (eV) | Holes per cm³ | xx | xy | xz | yy | yz | zz |
| --- | --- | --- | --- | --- | --- | --- | --- |
| −0.330 | 1.01×10¹⁶ | 0.0028 | 0.0000 | 0.0000 | 0.0000 | 0.0000 | 0.0000 |
| −0.310 | 2.19×10¹⁶ | 0.0060 | 0.0000 | 0.0000 | 0.0000 | 0.0000 | 0.0000 |
| −0.290 | 4.75×10¹⁶ | 0.0130 | 0.0001 | 0.0000 | 0.0001 | 0.0000 | 0.0001 |
| −0.270 | 1.03×10¹⁷ | 0.0282 | 0.0002 | 0.0000 | 0.0002 | 0.0000 | 0.0002 |
| −0.250 | 2.23×10¹⁷ | 0.0612 | 0.0005 | 0.0000 | 0.0005 | 0.0000 | 0.0003 |
| −0.230 | 4.83×10¹⁷ | 0.1327 | 0.0010 | 0.0000 | 0.0010 | 0.0000 | 0.0007 |
| −0.210 | 1.05×10¹⁸ | 0.2876 | 0.0023 | 0.0001 | 0.0022 | 0.0000 | 0.0016 |
| −0.190 | 2.27×10¹⁸ | 0.6233 | 0.0049 | 0.0001 | 0.0048 | 0.0000 | 0.0035 |
| −0.170 | 4.92×10¹⁸ | 1.3503 | 0.0106 | 0.0003 | 0.0104 | −0.0001 | 0.0076 |
| −0.150 | 1.07×10¹⁹ | 2.9231 | 0.0230 | 0.0006 | 0.0225 | −0.0002 | 0.0165 |
| −0.130 | 2.31×10¹⁹ | 6.3184 | 0.0498 | 0.0013 | 0.0486 | −0.0004 | 0.0356 |
| −0.110 | 4.98×10¹⁹ | 13.6135 | 0.1073 | 0.0029 | 0.1046 | −0.0009 | 0.0766 |

Between those rows, the 1.0×10¹⁷ holes per cm³ of a net doping of 10¹⁷ have this σ/τ, in the same unit:

```
    0.027449     0.000216     0.000006
    0.000216     0.000210    -0.000002
    0.000006    -0.000002     0.000155
```

Dividing by ne²/mₑ = 0.2818, also in that unit, gives 1/m in 1/mₑ:

```
    0.09741     0.00077     0.00002
    0.00077     0.00075    -0.00001
    0.00002    -0.00001     0.00055
```

Its principal masses are 10 along [1 0 0], over 30 along [−1 2 0] and over 30 along [0 −1 2]. The conductivity mass of grains side by side is their harmonic mean, 30.4 mₑ, which says only that the band is flat and its carriers are localised. The Fermi level lies 0.271 eV from the edge, inside the gap, where one parabolic band of free electrons would hold 7.10×10¹⁴ per cm³. The density-of-states mass is therefore (1.00×10¹⁷/7.10×10¹⁴)^(2/3) = 27.1 mₑ.

With four different tenths of the k-points left out of the fit, though never the two at the edges, the conductivity mass is 30.71, 30.69, 30.62 and 30.88. Its largest change, 0.49 mₑ, is taken as the error from the sampling.

For electrons at 300 K, BoltzTraP2 returned these densities and conductivities, with σ/τ in 10¹⁶ S/(m s):

| Fermi level into the band (eV) | Electrons per cm³ | xx | xy | xz | yy | yz | zz |
| --- | --- | --- | --- | --- | --- | --- | --- |
| −0.230 | 1.13×10¹⁶ | 0.0281 | 0.0010 | 0.0000 | 0.0047 | 0.0000 | 0.0172 |
| −0.210 | 2.45×10¹⁶ | 0.0610 | 0.0022 | 0.0000 | 0.0103 | 0.0000 | 0.0372 |
| −0.190 | 5.31×10¹⁶ | 0.1322 | 0.0048 | 0.0001 | 0.0223 | 0.0001 | 0.0806 |
| −0.170 | 1.15×10¹⁷ | 0.2866 | 0.0103 | 0.0002 | 0.0483 | 0.0002 | 0.1747 |
| −0.150 | 2.49×10¹⁷ | 0.6210 | 0.0223 | 0.0004 | 0.1046 | 0.0004 | 0.3785 |
| −0.130 | 5.40×10¹⁷ | 1.3445 | 0.0483 | 0.0009 | 0.2265 | 0.0009 | 0.8194 |
| −0.110 | 1.17×10¹⁸ | 2.9073 | 0.1042 | 0.0019 | 0.4894 | 0.0018 | 1.7711 |
| −0.090 | 2.52×10¹⁸ | 6.2688 | 0.2238 | 0.0041 | 1.0540 | 0.0040 | 3.8160 |
| −0.070 | 5.40×10¹⁸ | 13.4361 | 0.4758 | 0.0089 | 2.2534 | 0.0084 | 8.1662 |
| −0.050 | 1.14×10¹⁹ | 28.4474 | 0.9904 | 0.0194 | 4.7462 | 0.0174 | 17.2336 |
| −0.030 | 2.36×10¹⁹ | 58.8211 | 1.9784 | 0.0418 | 9.7136 | 0.0346 | 35.4004 |
| −0.010 | 4.69×10¹⁹ | 116.7040 | 3.6727 | 0.0892 | 18.9182 | 0.0637 | 69.3587 |
| +0.010 | 8.77×10¹⁹ | 217.6810 | 6.0874 | 0.1848 | 34.2591 | 0.1053 | 126.5420 |

Between those rows, the 1.0×10¹⁷ electrons per cm³ of a net doping of 10¹⁷ have this σ/τ, in the same unit:

```
    0.2489     0.0090     0.0002
    0.0090     0.0420     0.0002
    0.0002     0.0002     0.1518
```

Dividing by ne²/mₑ = 0.2818, also in that unit, gives 1/m in 1/mₑ:

```
    0.883     0.032     0.001
    0.032     0.149     0.001
    0.001     0.001     0.539
```

Its principal masses are 1.1 along [1 0 0], 1.9 along [0 −1 2] and 6.8 along [−1 2 0]. The conductivity mass of grains side by side is their harmonic mean, 1.91 mₑ. The Fermi level lies 0.174 eV from the edge, inside the gap, where one parabolic band of free electrons would hold 3.04×10¹⁶ per cm³. The density-of-states mass is therefore (1.00×10¹⁷/3.04×10¹⁶)^(2/3) = 2.21 mₑ.

With four different tenths of the k-points left out of the fit, though never the two at the edges, the conductivity mass is 1.906, 1.902, 1.908 and 1.903. Its largest change, 0.0075 mₑ, is taken as the error from the sampling. BoltzTraP2's four fits and sums, for both carriers, took 21 s on 4 CPUs (Intel Xeon).

Hotter carriers reach further from the edge, where a band is no longer a parabola and other valleys begin:

| Carriers | T (K) | Lightest | Middle | Heaviest | Conductivity mass | Density-of-states mass |
| --- | --- | --- | --- | --- | --- | --- |
| holes | 300 | 10.3 | over 30 | over 30 | over 30 | 27.1 |
| holes | 600 | 17.5 | over 30 | over 30 | over 30 | 19.8 |
| holes | 900 | 26.4 | over 30 | over 30 | over 30 | 16.6 |
| electrons | 300 | 1.13 | 1.86 | 6.78 | 1.91 | 2.21 |
| electrons | 600 | 1.20 | 2.78 | 9.64 | 2.31 | 2.41 |
| electrons | 900 | 1.27 | 4.01 | 13.0 | 2.69 | 2.44 |

### The undoped crystal

A band holds carriers as N = 2(m kT/2πħ²)^(3/2) levels at its edge would, with m the density-of-states mass above. Heat then excites nᵢ = √(N_c N_v) exp(−E_g/2kT) of each kind. The gap is 4.776 + 4.685 = 9.461 eV, with the correction from the dielectric-dependent hybrid of r²SCAN, and is kept at its value for atoms at rest. Hybrids differ in how much exact exchange they mix in, and so in the gap. In the calculation of this polymorph's optics, HSE06 widens it by 6.367 − 4.757 = 1.610 eV. That would multiply nᵢ at 300 K by exp((4.685 − 1.610) eV/2kT), which is about 6.7×10²⁵, and shows how uncertain nᵢ is.

| T (K) | N_c (per cm³) | N_v (per cm³) | E_g/2kT | nᵢ (per cm³) | Fermi level above the valence top (eV) |
| --- | --- | --- | --- | --- | --- |
| 300 | 8.26×10¹⁹ | 3.53×10²¹ | 182.99 | 1.82×10⁻⁵⁹ | 4.779 |
| 600 | 2.65×10²⁰ | 6.26×10²¹ | 91.50 | 2.36×10⁻¹⁹ | 4.812 |
| 900 | 4.97×10²⁰ | 8.82×10²¹ | 61.00 | 6.76×10⁻⁶ | 4.842 |

### The Hall effect

With one kind of carrier alone, a Hall measurement gives n/r in place of the carriers' density n. With one time between collisions, the factor r is 1 for a single parabolic band, and departs from it where bands are warped or where light and heavy carriers conduct together. The sums were taken on a mesh of 81×77×55. For each carrier, S is the sum of v²(−∂f/∂E) along an axis, in 1/mₑ, and A is that of the slopes times the band's curvature in the plane of two axes, in 1/mₑ². For a field along axis 3, r₃ = A₁₂/(S₁S₂), and likewise for the others. None is given where the carriers would have to move along an axis with a mass over 3, since they would hop. A time that changes with energy would raise r. The fit and these sums took 12 s on 16 CPUs (Intel Xeon).

For electrons, axes 1, 2 and 3 lie along [−1 0 0], [0 −1 2] and [−1 2 0].

| T (K) | Per cm³ | S₁ | S₂ | S₃ | A₂₃ | A₁₃ | A₁₂ | r₃ |
| --- | --- | --- | --- | --- | --- | --- | --- | --- |
| 300 | 10¹⁷ | 0.8849 | 0.5386 | 0.1475 | 0.07689 | 0.1285 | 0.4805 | 1.01 |
| 300 | 10¹⁹ | 0.8846 | 0.5356 | 0.1463 | 0.07563 | 0.1273 | 0.4777 | 1.01 |
| 300 | 10²⁰ | 0.8806 | 0.5082 | 0.1367 | 0.06543 | 0.1179 | 0.4525 | 1.01 |
| 600 | 10¹⁷ | 0.8342 | 0.3594 | 0.1043 | 0.03631 | 0.08589 | 0.3137 | 1.05 |
| 600 | 10¹⁹ | 0.8336 | 0.3574 | 0.1038 | 0.03584 | 0.08540 | 0.3118 | 1.05 |
| 600 | 10²⁰ | 0.8282 | 0.3388 | 0.09945 | 0.03180 | 0.08110 | 0.2945 | 1.05 |
| 900 | 10¹⁷ | 0.7876 | 0.2496 | 0.07815 | 0.01997 | 0.06006 | 0.2132 | 1.08 |
| 900 | 10¹⁹ | 0.7872 | 0.2484 | 0.07785 | 0.01976 | 0.05976 | 0.2120 | 1.08 |
| 900 | 10²⁰ | 0.7828 | 0.2371 | 0.07519 | 0.01792 | 0.05716 | 0.2017 | 1.09 |

### Limits

A mass's error bar is its largest change when a tenth of the k-points is left out of the fit. That covers the sampling alone, and not the functional or the model. Along [−1 2 0] the electrons' mass is over 3, so their motion that way would be by hopping, and band transport's values along it aren't to be believed. Spin–orbit coupling is left out of S26, though heavy elements make up much of a band edge in the run that relaxed the cell, so that side's mass is uncertain. No Boltzmann mobility is given for holes. The holes' conductivity mass is over 3 electron masses, so they would go only about an atomic spacing between collisions, and band transport doesn't describe them. No Boltzmann mobility is given for electrons. It would need the static permittivity and the elastic constants of this cell from DFT. Whether the crystal can be doped is a question for its defects.

